# Simulated properties of Rb3SrCaCdCl9, polymorph S1112

The nominal charges in Rb3SrCaCdCl9 are Rb +1, Sr +2, Ca +2, Cd +2 and Cl -1. A structure search gave the polymorphs and their orderings their names. “The learned potential” is the interatomic potential of that search. Our DFT code, like VASP, is a plane-wave DFT code. These logs supplement a report on the compound, whose other calculations supply the inputs that aren't derived here.

S1112, an ordered state, as relaxed in r²SCAN+rVV10 with no U, in fractional coordinates:
P1; a 10.579, b 10.651, c 17.565, α 72.5, β 72.6, γ 89.8
Rb 0.205 0.236 0.499
Rb 0.627 0.109 0.818
Rb 0.752 0.243 0.507
Rb 0.799 0.773 0.472
Rb 0.611 0.588 0.812
Rb 0.924 0.386 0.164
Rb 0.087 0.584 0.818
Rb 0.073 0.115 0.813
Rb 0.914 0.957 0.140
Rb 0.281 0.753 0.482
Rb 0.417 0.933 0.140
Rb 0.431 0.400 0.139
Sr 0.756 0.754 0.986
Sr 0.416 0.922 0.659
Sr 0.593 0.591 0.323
Sr 0.101 0.593 0.317
Ca 0.254 0.752 0.985
Ca 0.592 0.089 0.322
Ca 0.422 0.424 0.653
Ca 0.260 0.252 0.982
Cd 0.919 0.428 0.652
Cd 0.094 0.094 0.321
Cd 0.759 0.261 0.985
Cd 0.924 0.922 0.652
Cl 0.250 0.865 0.827
Cl 0.897 0.841 0.811
Cl 0.971 0.017 0.488
Cl 0.543 0.956 0.486
Cl 0.665 0.394 0.676
Cl 0.670 0.935 0.682
Cl 0.036 0.327 0.328
Cl 0.651 0.326 0.336
Cl 0.864 0.675 0.286
Cl 0.521 0.809 0.939
Cl 0.932 0.173 0.659
Cl 0.420 0.202 0.610
Cl 0.673 0.191 0.150
Cl 0.187 0.189 0.154
Cl 0.328 0.279 0.818
Cl 0.858 0.349 0.818
Cl 0.986 0.694 0.037
Cl 0.003 0.288 0.990
Cl 0.405 0.643 0.700
Cl 0.898 0.676 0.650
Cl 0.177 0.917 0.618
Cl 0.858 0.052 0.304
Cl 0.301 0.512 0.960
Cl 0.722 0.500 0.976
Cl 0.957 0.496 0.493
Cl 0.551 0.569 0.495
Cl 0.595 0.654 0.154
Cl 0.250 0.649 0.146
Cl 0.334 0.144 0.330
Cl 0.317 0.527 0.378
Cl 0.789 0.022 0.981
Cl 0.216 0.989 0.013
Cl 0.515 0.225 0.981
Cl 0.170 0.450 0.641
Cl 0.542 0.862 0.297
Cl 0.146 0.856 0.325
Rb has 7 to 9 Cl at 3.17–3.95 Å (uncounted ones from 3.82); Sr has 6 Cl at 2.80–2.89 Å; Ca has 6 Cl at 2.67–2.77 Å; Cd has 6 Cl at 2.54–2.72 Å.
By those neighbours, the Rb polyhedra share corners, edges and faces with one another and form a three-dimensional network; the Sr polyhedra share corners with one another and form isolated groups and chains; the Ca polyhedra share corners with one another and form isolated groups and chains; the Cd polyhedra share corners with one another and form chains. All the bonds between cations and anions together form a three-dimensional network.

A calculation below may use another cell or other axes, or relax the structure again.

## Charges and bonding of Rb3SrCaCdCl9 in polymorph S1112

It is one ordered structure, in space group P1.

Bader's analysis divides space at the surfaces across which the electron density has no gradient, so that each nucleus has a basin. The basins were found in the density of all electrons, rebuilt from the projector-augmented waves, with the weights of Yu and Trinkle in critic2. The smooth valence density was then added up in them, since a grid can't resolve the cusps at the nuclei.

The cell has 60 atoms, and these vectors in Å, which fix the axes x, y and z and all fractional coordinates: a₁ = (10.5788, 0.0005, 0.0001); a₂ = (0.0407, 10.6514, -0.0060); a₃ = (5.2544, 5.2815, 15.9072). The density is that of r²SCAN+rVV10 in VASP at 600 eV, on a 2×2×1 mesh of k-points, and is tabulated on a grid of 160×160×256 points.

```
       N       E                     dE             d eps       ncg     rms          rms(c)
DAV:   1    -0.741892983793E+03   -0.74189E+03   -0.14360E-04  2724   0.442E-02    0.120E-01
DAV:   2    -0.741892984788E+03   -0.99462E-06   -0.12900E-05  1848   0.183E-02    0.112E-01
DAV:   3    -0.741892984582E+03    0.20528E-06   -0.92694E-06  1704   0.158E-02    0.405E-02
DAV:   4    -0.741892985365E+03   -0.78218E-06   -0.75931E-06  1688   0.144E-02    0.995E-03
DAV:   5    -0.741892985506E+03   -0.14164E-06   -0.48194E-06  1584   0.125E-02
   1 F= -.74189299E+03 E0= -.74189299E+03  d E =-.524149E-16
```

This is critic2's table, with the atoms in order of atomic number. Volumes are in bohr³, each of 0.14818 Å³. The last column has the valence electrons in each basin, and the columns cp, ncp and mult, which label the sites, aren't used. Nor are Pop and Lap, the sums of the whole density and its Laplacian, which the cusps spoil.

```
* Integrated atomic properties
# Integrable properties 1 to 4
# Id   cp   ncp   Name  Z   mult     Volume            Pop             Lap          electrons
  1    1    1      Cl   17  --   2.46420879E+02  1.78873812E+01 -2.91892082E-02  7.82084512E+00
  2    2    2      Cl   17  --   2.25213490E+02  1.72623243E+01 -2.52827349E+00  7.75777503E+00
  3    3    3      Cl   17  --   2.11671722E+02  1.74772511E+01  2.42057045E-01  7.71503957E+00
  4    4    4      Cl   17  --   2.45310627E+02  1.81784116E+01  2.61924537E-01  7.82147795E+00
  5    5    5      Cl   17  --   2.20498477E+02  1.80049083E+01 -6.14138379E+00  7.76052624E+00
  6    6    6      Cl   17  --   2.37378994E+02  1.74702451E+01 -1.50074839E+00  7.75856063E+00
  7    7    7      Cl   17  --   2.27487783E+02  1.76465190E+01 -1.09578678E+01  7.75458571E+00
  8    8    8      Cl   17  --   2.57905234E+02  1.93627058E+01  2.72786755E+00  7.82626939E+00
  9    9    9      Cl   17  --   2.52900885E+02  1.79709000E+01 -2.35863306E+00  7.82537871E+00
  10   10   10     Cl   17  --   2.43939577E+02  1.73642576E+01 -1.57887368E+00  7.82598662E+00
  11   11   11     Cl   17  --   2.07002203E+02  1.76767157E+01  6.75115859E-01  7.73542872E+00
  12   12   12     Cl   17  --   2.53979048E+02  1.75812877E+01 -4.99855173E-01  7.82709991E+00
  13   13   13     Cl   17  --   2.24961759E+02  1.74580182E+01 -4.35844919E-01  7.76859241E+00
  14   14   14     Cl   17  --   2.25549481E+02  1.75887031E+01  5.28357091E-01  7.77393207E+00
  15   15   15     Cl   17  --   2.42633207E+02  1.73433680E+01 -8.68569130E-02  7.81977739E+00
  16   16   16     Cl   17  --   2.05775705E+02  1.74803011E+01 -5.91865035E-01  7.71954177E+00
  17   17   17     Cl   17  --   2.56323191E+02  1.77405365E+01 -1.21956704E+00  7.82796082E+00
  18   18   18     Cl   17  --   2.25555930E+02  1.74242388E+01  5.47206112E-01  7.76828564E+00
  19   19   19     Cl   17  --   2.41793683E+02  1.85563726E+01  1.73595406E+00  7.82253956E+00
  20   20   20     Cl   17  --   2.25738321E+02  1.75466193E+01 -1.49311037E+00  7.71838361E+00
  21   21   21     Cl   17  --   2.26262396E+02  1.75739259E+01 -1.30173901E+00  7.75179928E+00
  22   22   22     Cl   17  --   2.17300106E+02  1.78380833E+01  7.55151895E-01  7.76798578E+00
  23   23   23     Cl   17  --   2.46948843E+02  1.90500081E+01 -6.04133122E-01  7.82691165E+00
  24   24   24     Cl   17  --   2.24016418E+02  1.76843331E+01 -1.49334019E+00  7.74990729E+00
  25   25   25     Cl   17  --   2.24140769E+02  1.75230548E+01  4.88905990E-02  7.75087812E+00
  26   26   26     Cl   17  --   2.41204506E+02  1.80589929E+01  5.93336094E-01  7.81957474E+00
  27   27   27     Cl   17  --   2.52376014E+02  1.74425886E+01  1.48840672E+00  7.82475677E+00
  28   28   28     Cl   17  --   2.45238332E+02  1.77088174E+01 -5.68595539E-01  7.82090724E+00
  29   29   29     Cl   17  --   2.43668745E+02  1.74439332E+01  5.28664849E+00  7.76852159E+00
  30   30   30     Cl   17  --   2.44763891E+02  1.76281931E+01  1.07835998E+00  7.82089052E+00
  31   31   31     Cl   17  --   2.29889616E+02  1.73639053E+01 -1.16979580E+00  7.76072784E+00
  32   32   32     Cl   17  --   2.39589127E+02  1.73986676E+01 -5.25787251E-01  7.82321568E+00
  33   33   33     Cl   17  --   2.22782274E+02  1.76052392E+01 -8.34685041E-01  7.76917865E+00
  34   34   34     Cl   17  --   2.33644761E+02  1.86869252E+01 -1.46232622E+00  7.76227329E+00
  35   35   35     Cl   17  --   2.35135379E+02  1.80946420E+01 -2.98400485E-01  7.82230913E+00
  36   36   36     Cl   17  --   2.36596962E+02  1.78332412E+01 -6.60205566E+00  7.75481075E+00
  37   37   37     Ca   20  --   8.79754568E+01  1.78350344E+01 -6.22054948E-01  8.40791915E+00
  38   38   38     Ca   20  --   8.89399990E+01  1.78864702E+01 -7.80790237E-01  8.40965369E+00
  39   39   39     Ca   20  --   8.74821593E+01  1.82394851E+01  5.74579499E-01  8.41398023E+00
  40   40   40     Ca   20  --   8.76676184E+01  1.77351547E+01  1.32215767E+00  8.41493030E+00
  41   41   41     Rb   37  --   1.92580819E+02  3.50751867E+01  1.51788232E-01  8.12681521E+00
  42   42   42     Rb   37  --   1.95938290E+02  3.46829701E+01 -7.92050847E-02  8.12427824E+00
  43   43   43     Rb   37  --   1.98563571E+02  3.52293892E+01  1.17355889E+00  8.11931768E+00
  44   44   44     Rb   37  --   1.95558311E+02  3.46786778E+01 -4.96178636E-01  8.12546037E+00
  45   45   45     Rb   37  --   1.97940109E+02  3.98245776E+01  1.77448163E+00  8.11841522E+00
  46   46   46     Rb   37  --   2.02792586E+02  3.81534672E+01 -8.41386499E-01  8.11943109E+00
  47   47   47     Rb   37  --   2.04336903E+02  3.46055269E+01  1.97876794E+00  8.11193367E+00
  48   48   48     Rb   37  --   1.97644612E+02  3.49123983E+01  1.39831184E+00  8.12377886E+00
  49   49   49     Rb   37  --   1.97697916E+02  3.77814955E+01 -2.42359798E+00  8.12449638E+00
  50   50   50     Rb   37  --   2.00348045E+02  3.47730899E+01 -3.30357795E-02  8.11931156E+00
  51   51   51     Rb   37  --   2.01565928E+02  3.49303544E+01  5.74324306E-02  8.11821574E+00
  52   52   52     Rb   37  --   1.99448458E+02  3.53343408E+01 -1.01202122E-01  8.12255000E+00
  53   53   53     Sr   38  --   1.22652984E+02  3.51359752E+01  2.52697533E+00  8.39521375E+00
  54   54   54     Sr   38  --   1.24018666E+02  3.47927165E+01  1.41630158E+00  8.38850376E+00
  55   55   55     Sr   38  --   1.23736856E+02  3.49895149E+01 -1.57691587E+00  8.38891559E+00
  56   56   56     Sr   38  --   1.23981090E+02  3.93434266E+01  5.94371897E+00  8.39138331E+00
  57   57   57     Cd   48  --   1.06419926E+02  4.53179787E+01  7.43902678E+00  1.07750002E+01
  58   58   58     Cd   48  --   1.08072487E+02  5.00961974E+01  4.34721942E+00  1.07689005E+01
  59   59   59     Cd   48  --   1.04682204E+02  4.51340666E+01  3.17903789E+00  1.07734344E+01
  60   60   60     Cd   48  --   1.06358737E+02  4.52442669E+01  1.98466024E+00  1.07755259E+01
------------------------------------------------------------------------------------------------
  Sum                            1.20980021E+04  1.47168738E+03  8.05933098E-12  4.88000000E+02
```

critic2 took 20.9 s, reading the grids included, with 16 threads (AMD EPYC).

The basins hold 488.000 of the cell's 488 valence electrons, and fill 1792.74 of its 1792.74 Å³. An atom's charge is the valence count that the calculation gives it, less the electrons N in its basin. Its radius is that of a sphere of the basin's volume.

| Site | Atoms | Fractional position | Valence | N | Charge (e) | Volume (Å³) | Radius (Å) |
| --- | --- | --- | --- | --- | --- | --- | --- |
| Rb1 | 1 | 0.205 0.236 0.499 | 9 | 8.127 | +0.873 | 28.54 | 1.90 |
| Rb2 | 1 | 0.627 0.109 0.818 | 9 | 8.124 | +0.876 | 29.04 | 1.91 |
| Rb3 | 1 | 0.752 0.243 0.507 | 9 | 8.119 | +0.881 | 29.42 | 1.92 |
| Rb4 | 1 | 0.799 0.773 0.472 | 9 | 8.126 | +0.874 | 28.98 | 1.91 |
| Rb5 | 1 | 0.611 0.588 0.812 | 9 | 8.118 | +0.882 | 29.33 | 1.91 |
| Rb6 | 1 | 0.924 0.386 0.164 | 9 | 8.119 | +0.881 | 30.05 | 1.93 |
| Rb7 | 1 | 0.087 0.584 0.818 | 9 | 8.112 | +0.888 | 30.28 | 1.93 |
| Rb8 | 1 | 0.073 0.115 0.813 | 9 | 8.124 | +0.876 | 29.29 | 1.91 |
| Rb9 | 1 | 0.914 0.957 0.140 | 9 | 8.124 | +0.876 | 29.30 | 1.91 |
| Rb10 | 1 | 0.281 0.753 0.482 | 9 | 8.119 | +0.881 | 29.69 | 1.92 |
| Rb11 | 1 | 0.417 0.933 0.140 | 9 | 8.118 | +0.882 | 29.87 | 1.92 |
| Rb12 | 1 | 0.431 0.400 0.139 | 9 | 8.123 | +0.877 | 29.56 | 1.92 |
| Sr1 | 1 | 0.756 0.754 0.986 | 10 | 8.395 | +1.605 | 18.18 | 1.63 |
| Sr2 | 1 | 0.416 0.922 0.659 | 10 | 8.389 | +1.611 | 18.38 | 1.64 |
| Sr3 | 1 | 0.593 0.591 0.323 | 10 | 8.389 | +1.611 | 18.34 | 1.64 |
| Sr4 | 1 | 0.101 0.593 0.317 | 10 | 8.391 | +1.609 | 18.37 | 1.64 |
| Ca1 | 1 | 0.254 0.752 0.985 | 10 | 8.408 | +1.592 | 13.04 | 1.46 |
| Ca2 | 1 | 0.592 0.089 0.322 | 10 | 8.410 | +1.590 | 13.18 | 1.47 |
| Ca3 | 1 | 0.422 0.424 0.653 | 10 | 8.414 | +1.586 | 12.96 | 1.46 |
| Ca4 | 1 | 0.260 0.252 0.982 | 10 | 8.415 | +1.585 | 12.99 | 1.46 |
| Cd1 | 1 | 0.919 0.428 0.652 | 12 | 10.775 | +1.225 | 15.77 | 1.56 |
| Cd2 | 1 | 0.094 0.094 0.321 | 12 | 10.769 | +1.231 | 16.01 | 1.56 |
| Cd3 | 1 | 0.759 0.261 0.985 | 12 | 10.773 | +1.227 | 15.51 | 1.55 |
| Cd4 | 1 | 0.924 0.922 0.652 | 12 | 10.775 | +1.225 | 15.76 | 1.56 |
| Cl1 | 1 | 0.250 0.865 0.827 | 7 | 7.821 | -0.821 | 36.52 | 2.06 |
| Cl2 | 1 | 0.897 0.841 0.811 | 7 | 7.758 | -0.758 | 33.37 | 2.00 |
| Cl3 | 1 | 0.971 0.017 0.488 | 7 | 7.715 | -0.715 | 31.37 | 1.96 |
| Cl4 | 1 | 0.543 0.956 0.486 | 7 | 7.822 | -0.822 | 36.35 | 2.05 |
| Cl5 | 1 | 0.665 0.394 0.676 | 7 | 7.761 | -0.761 | 32.67 | 1.98 |
| Cl6 | 1 | 0.670 0.935 0.682 | 7 | 7.759 | -0.759 | 35.18 | 2.03 |
| Cl7 | 1 | 0.036 0.327 0.328 | 7 | 7.755 | -0.755 | 33.71 | 2.00 |
| Cl8 | 1 | 0.651 0.326 0.336 | 7 | 7.826 | -0.826 | 38.22 | 2.09 |
| Cl9 | 1 | 0.864 0.675 0.286 | 7 | 7.825 | -0.825 | 37.48 | 2.08 |
| Cl10 | 1 | 0.521 0.809 0.939 | 7 | 7.826 | -0.826 | 36.15 | 2.05 |
| Cl11 | 1 | 0.932 0.173 0.659 | 7 | 7.735 | -0.735 | 30.67 | 1.94 |
| Cl12 | 1 | 0.420 0.202 0.610 | 7 | 7.827 | -0.827 | 37.64 | 2.08 |
| Cl13 | 1 | 0.673 0.191 0.150 | 7 | 7.769 | -0.769 | 33.34 | 2.00 |
| Cl14 | 1 | 0.187 0.189 0.154 | 7 | 7.774 | -0.774 | 33.42 | 2.00 |
| Cl15 | 1 | 0.328 0.279 0.818 | 7 | 7.820 | -0.820 | 35.95 | 2.05 |
| Cl16 | 1 | 0.858 0.349 0.818 | 7 | 7.720 | -0.720 | 30.49 | 1.94 |
| Cl17 | 1 | 0.986 0.694 0.037 | 7 | 7.828 | -0.828 | 37.98 | 2.09 |
| Cl18 | 1 | 0.003 0.288 0.990 | 7 | 7.768 | -0.768 | 33.42 | 2.00 |
| Cl19 | 1 | 0.405 0.643 0.700 | 7 | 7.822 | -0.822 | 35.83 | 2.05 |
| Cl20 | 1 | 0.898 0.676 0.650 | 7 | 7.718 | -0.718 | 33.45 | 2.00 |
| Cl21 | 1 | 0.177 0.917 0.618 | 7 | 7.752 | -0.752 | 33.53 | 2.00 |
| Cl22 | 1 | 0.858 0.052 0.304 | 7 | 7.768 | -0.768 | 32.20 | 1.97 |
| Cl23 | 1 | 0.301 0.512 0.960 | 7 | 7.827 | -0.827 | 36.59 | 2.06 |
| Cl24 | 1 | 0.722 0.500 0.976 | 7 | 7.750 | -0.750 | 33.20 | 1.99 |
| Cl25 | 1 | 0.957 0.496 0.493 | 7 | 7.751 | -0.751 | 33.21 | 1.99 |
| Cl26 | 1 | 0.551 0.569 0.495 | 7 | 7.820 | -0.820 | 35.74 | 2.04 |
| Cl27 | 1 | 0.595 0.654 0.154 | 7 | 7.825 | -0.825 | 37.40 | 2.07 |
| Cl28 | 1 | 0.250 0.649 0.146 | 7 | 7.821 | -0.821 | 36.34 | 2.05 |
| Cl29 | 1 | 0.334 0.144 0.330 | 7 | 7.769 | -0.769 | 36.11 | 2.05 |
| Cl30 | 1 | 0.317 0.527 0.378 | 7 | 7.821 | -0.821 | 36.27 | 2.05 |
| Cl31 | 1 | 0.789 0.022 0.981 | 7 | 7.761 | -0.761 | 34.07 | 2.01 |
| Cl32 | 1 | 0.216 0.989 0.013 | 7 | 7.823 | -0.823 | 35.50 | 2.04 |
| Cl33 | 1 | 0.515 0.225 0.981 | 7 | 7.769 | -0.769 | 33.01 | 1.99 |
| Cl34 | 1 | 0.170 0.450 0.641 | 7 | 7.762 | -0.762 | 34.62 | 2.02 |
| Cl35 | 1 | 0.542 0.862 0.297 | 7 | 7.822 | -0.822 | 34.84 | 2.03 |
| Cl36 | 1 | 0.146 0.856 0.325 | 7 | 7.755 | -0.755 | 35.06 | 2.03 |

For an error bar the charges were found again in r²SCAN with lighter settings: 500 eV, a 1×1×1 mesh, a grid of 128×128×216 points and no rVV10.

```
* Integrated atomic properties
# Integrable properties 1 to 4
# Id   cp   ncp   Name  Z   mult     Volume            Pop             Lap          electrons
  1    1    1      Cl   17  --   2.46521565E+02  1.74331655E+01 -5.78699514E-01  7.82155609E+00
  2    2    2      Cl   17  --   2.25320346E+02  1.77586153E+01  2.43267075E+00  7.75780693E+00
  3    3    3      Cl   17  --   2.11867747E+02  1.72444940E+01 -8.87794411E-01  7.71420438E+00
  4    4    4      Cl   17  --   2.45435452E+02  1.72010887E+01  6.81217315E-01  7.82236007E+00
  5    5    5      Cl   17  --   2.20297843E+02  1.79513984E+01 -2.86387700E+00  7.76221378E+00
  6    6    6      Cl   17  --   2.37234029E+02  1.74462706E+01 -5.21502407E+00  7.76106294E+00
  7    7    7      Cl   17  --   2.27290788E+02  1.75180161E+01 -3.42608050E+00  7.75613263E+00
  8    8    8      Cl   17  --   2.57675004E+02  1.71127008E+01 -1.09827541E+00  7.82874729E+00
  9    9    9      Cl   17  --   2.52788846E+02  1.70592650E+01 -2.84100822E+00  7.82775705E+00
  10   10   10     Cl   17  --   2.43822626E+02  1.71161249E+01 -8.17391647E-01  7.82873675E+00
  11   11   11     Cl   17  --   2.06686684E+02  1.73257607E+01  7.44029677E+00  7.73139132E+00
  12   12   12     Cl   17  --   2.53753546E+02  1.77719933E+01 -2.18524519E+00  7.82998208E+00
  13   13   13     Cl   17  --   2.25074497E+02  1.71986051E+01  6.68473870E-01  7.76760903E+00
  14   14   14     Cl   17  --   2.25671039E+02  1.82739396E+01  6.46596153E-01  7.77353462E+00
  15   15   15     Cl   17  --   2.42782991E+02  1.75000553E+01 -6.95189132E-01  7.82071212E+00
  16   16   16     Cl   17  --   2.05939510E+02  1.71175129E+01  1.95035656E-01  7.71849987E+00
  17   17   17     Cl   17  --   2.56190216E+02  1.89256618E+01  9.25169217E-01  7.83063854E+00
  18   18   18     Cl   17  --   2.25291858E+02  1.77702369E+01 -6.16730796E-01  7.76845251E+00
  19   19   19     Cl   17  --   2.41646978E+02  1.78230192E+01 -2.31216959E-01  7.82544708E+00
  20   20   20     Cl   17  --   2.25345651E+02  1.74544386E+01 -7.23158170E+00  7.71410110E+00
  21   21   21     Cl   17  --   2.26092704E+02  1.70689572E+01 -8.56434919E-01  7.75402887E+00
  22   22   22     Cl   17  --   2.17042459E+02  1.71837155E+01  2.00350065E+00  7.76812369E+00
  23   23   23     Cl   17  --   2.46778392E+02  1.70573024E+01 -7.99209386E-01  7.82940971E+00
  24   24   24     Cl   17  --   2.23791345E+02  1.76152388E+01 -2.22433698E+00  7.75144935E+00
  25   25   25     Cl   17  --   2.24245860E+02  1.69413470E+01  1.33307847E+00  7.75105112E+00
  26   26   26     Cl   17  --   2.41276358E+02  1.73529457E+01 -1.28777576E+00  7.82049994E+00
  27   27   27     Cl   17  --   2.52465024E+02  1.76650474E+01 -8.59169574E-01  7.82573175E+00
  28   28   28     Cl   17  --   2.45277993E+02  1.81684539E+01  9.71638707E-02  7.82149603E+00
  29   29   29     Cl   17  --   2.43415851E+02  1.71829623E+01  3.56255611E+00  7.76893155E+00
  30   30   30     Cl   17  --   2.44539689E+02  1.70472223E+01 -2.59282205E+00  7.82332246E+00
  31   31   31     Cl   17  --   2.29694306E+02  1.93105029E+01 -4.84509416E+00  7.76270729E+00
  32   32   32     Cl   17  --   2.39342379E+02  1.71488273E+01 -1.47709137E+00  7.82554172E+00
  33   33   33     Cl   17  --   2.22486875E+02  2.01338446E+01 -3.19368415E+00  7.76918400E+00
  34   34   34     Cl   17  --   2.33456137E+02  1.74927734E+01 -4.33700836E+00  7.76414206E+00
  35   35   35     Cl   17  --   2.34966071E+02  1.72945571E+01 -2.66146563E-01  7.82503813E+00
  36   36   36     Cl   17  --   2.36247101E+02  1.71792702E+01 -4.64855364E+00  7.75646556E+00
  37   37   37     Ca   20  --   8.81144904E+01  1.77270328E+01  4.49652244E-01  8.40428396E+00
  38   38   38     Ca   20  --   8.91744735E+01  1.76017658E+01  9.07898210E-01  8.40966452E+00
  39   39   39     Ca   20  --   8.77176669E+01  1.89038910E+01  5.90536394E+00  8.41457755E+00
  40   40   40     Ca   20  --   8.79173760E+01  1.79319987E+01  2.82227305E+00  8.41560723E+00
  41   41   41     Rb   37  --   1.92847479E+02  3.69463867E+01  1.58357977E+00  8.12521315E+00
  42   42   42     Rb   37  --   1.96206825E+02  3.78185377E+01  5.13721621E-01  8.12271712E+00
  43   43   43     Rb   37  --   1.98733776E+02  3.47034832E+01  8.05517422E-02  8.11762024E+00
  44   44   44     Rb   37  --   1.95732269E+02  3.80269746E+01  1.52073924E+00  8.12378955E+00
  45   45   45     Rb   37  --   1.98205481E+02  3.45942150E+01  7.87385578E-01  8.11695341E+00
  46   46   46     Rb   37  --   2.03127006E+02  3.45097257E+01 -5.44490727E-02  8.11802851E+00
  47   47   47     Rb   37  --   2.04417271E+02  3.48256998E+01 -4.06922989E-02  8.10996866E+00
  48   48   48     Rb   37  --   1.97723469E+02  3.44573994E+01 -6.15118381E-01  8.12176424E+00
  49   49   49     Rb   37  --   1.98016940E+02  3.45578674E+01 -4.69402017E-01  8.12296859E+00
  50   50   50     Rb   37  --   2.00623406E+02  3.47423568E+01  3.73552209E-01  8.11776365E+00
  51   51   51     Rb   37  --   2.01796240E+02  3.44496813E+01  1.95788636E-01  8.11657888E+00
  52   52   52     Rb   37  --   1.99640000E+02  3.68702746E+01  6.62757929E-01  8.12093584E+00
  53   53   53     Sr   38  --   1.22797575E+02  3.49034967E+01  2.16122720E+00  8.39429595E+00
  54   54   54     Sr   38  --   1.24099380E+02  3.48505427E+01  2.12229417E+00  8.38729087E+00
  55   55   55     Sr   38  --   1.23726888E+02  3.48895399E+01  4.69724617E+00  8.38407309E+00
  56   56   56     Sr   38  --   1.24144274E+02  3.53965949E+01  4.67405985E+00  8.39015856E+00
  57   57   57     Cd   48  --   1.06480579E+02  4.53727421E+01 -2.98487291E-01  1.07758854E+01
  58   58   58     Cd   48  --   1.07988077E+02  4.59697741E+01 -4.73707154E-01  1.07655938E+01
  59   59   59     Cd   48  --   1.04618063E+02  4.52153937E+01  8.91805167E+00  1.07704053E+01
  60   60   60     Cd   48  --   1.06397300E+02  4.80358500E+01 -3.34604373E-01  1.07757875E+01
------------------------------------------------------------------------------------------------
  Sum                            1.20980021E+04  1.45614656E+03  9.50556300E-12  4.87999995E+02
```

critic2 took 11.9 s, reading the grids included, with 16 threads (AMD EPYC).

Then they were found with those settings in the hybrid HSE06.

```
       N       E                     dE             d eps       ncg     rms          rms(c)
DAV:   1    -0.322892805250E+03   -0.32289E+03   -0.60978E+00   720   0.931E+00    0.222E+01
DAV:   2    -0.322950664379E+03   -0.57859E-01   -0.35696E-01   832   0.192E+00    0.180E+01
DAV:   3    -0.322949187523E+03    0.14769E-02   -0.39476E-02   816   0.526E-01    0.149E+01
DAV:   4    -0.322947428839E+03    0.17587E-02   -0.86850E-03   528   0.238E-01    0.112E+01
DAV:   5    -0.322946690752E+03    0.73809E-03   -0.20147E-03   304   0.172E-01    0.841E+00
DAV:   6    -0.322946434117E+03    0.25663E-03   -0.15792E-03   304   0.230E-01    0.632E+00
DAV:   7    -0.322946415254E+03    0.18863E-04   -0.17317E-03   304   0.195E-01    0.474E+00
DAV:   8    -0.322946515703E+03   -0.10045E-03   -0.13982E-03   304   0.223E-01    0.357E+00
DAV:   9    -0.322946633172E+03   -0.11747E-03   -0.11654E-03   304   0.173E-01    0.268E+00
DAV:  10    -0.322946738265E+03   -0.10509E-03   -0.84578E-04   304   0.177E-01    0.201E+00
DAV:  11    -0.322946816241E+03   -0.77977E-04   -0.60008E-04   304   0.131E-01    0.150E+00
DAV:  12    -0.322946869126E+03   -0.52885E-04   -0.40722E-04   304   0.124E-01    0.113E+00
DAV:  13    -0.322946902461E+03   -0.33335E-04   -0.26730E-04   304   0.916E-02    0.837E-01
DAV:  14    -0.322946923015E+03   -0.20553E-04   -0.17950E-04   304   0.840E-02
   1 F= -.32294692E+03 E0= -.32294692E+03  d E =-.743836E-39
```

```
* Integrated atomic properties
# Integrable properties 1 to 4
# Id   cp   ncp   Name  Z   mult     Volume            Pop             Lap          electrons
  1    1    1      Cl   17  --   2.46416662E+02  1.74351631E+01 -5.99547555E-01  7.82376357E+00
  2    2    2      Cl   17  --   2.25225301E+02  1.77596693E+01  2.35611301E+00  7.75884278E+00
  3    3    3      Cl   17  --   2.11828623E+02  1.72462665E+01 -9.16489488E-01  7.71587066E+00
  4    4    4      Cl   17  --   2.45344246E+02  1.72036109E+01  7.43005009E-01  7.82500017E+00
  5    5    5      Cl   17  --   2.20194355E+02  1.79534194E+01 -2.83376368E+00  7.76419556E+00
  6    6    6      Cl   17  --   2.37093284E+02  1.74470412E+01 -5.26373615E+00  7.76186585E+00
  7    7    7      Cl   17  --   2.27165448E+02  1.75187707E+01 -3.28652908E+00  7.75687590E+00
  8    8    8      Cl   17  --   2.57515267E+02  1.71143879E+01 -1.14039467E+00  7.83065423E+00
  9    9    9      Cl   17  --   2.52630434E+02  1.70597197E+01 -2.83233240E+00  7.82839572E+00
  10   10   10     Cl   17  --   2.43724528E+02  1.71180598E+01 -7.45393034E-01  7.83081503E+00
  11   11   11     Cl   17  --   2.06655433E+02  1.73276696E+01  7.64284725E+00  7.73318727E+00
  12   12   12     Cl   17  --   2.53645821E+02  1.77736756E+01 -2.07856675E+00  7.83190791E+00
  13   13   13     Cl   17  --   2.24979434E+02  1.72008211E+01  6.51881207E-01  7.76980751E+00
  14   14   14     Cl   17  --   2.25586784E+02  1.82765275E+01  6.35736424E-01  7.77612408E+00
  15   15   15     Cl   17  --   2.42712794E+02  1.75036958E+01 -6.74627246E-01  7.82452411E+00
  16   16   16     Cl   17  --   2.05880692E+02  1.71189546E+01  2.35183625E-01  7.71983507E+00
  17   17   17     Cl   17  --   2.56052319E+02  1.89274928E+01  9.93034096E-01  7.83271584E+00
  18   18   18     Cl   17  --   2.25194696E+02  1.77722451E+01 -5.56001060E-01  7.77048657E+00
  19   19   19     Cl   17  --   2.41517597E+02  1.78246041E+01 -2.23835090E-01  7.82721315E+00
  20   20   20     Cl   17  --   2.25290314E+02  1.74560703E+01 -7.14791042E+00  7.71569168E+00
  21   21   21     Cl   17  --   2.25969147E+02  1.70692320E+01 -8.43960001E-01  7.75430788E+00
  22   22   22     Cl   17  --   2.16979291E+02  1.71860010E+01  2.12085768E+00  7.77032543E+00
  23   23   23     Cl   17  --   2.46689214E+02  1.70607788E+01 -7.84391448E-01  7.83303428E+00
  24   24   24     Cl   17  --   2.23636436E+02  1.76152103E+01 -2.18892915E+00  7.75144571E+00
  25   25   25     Cl   17  --   2.24157696E+02  1.69421685E+01  1.38934813E+00  7.75183848E+00
  26   26   26     Cl   17  --   2.41162523E+02  1.73551431E+01 -1.28220349E+00  7.82282831E+00
  27   27   27     Cl   17  --   2.52313098E+02  1.76658730E+01 -9.04069157E-01  7.82674996E+00
  28   28   28     Cl   17  --   2.45141361E+02  1.81704024E+01  3.86778602E-02  7.82362763E+00
  29   29   29     Cl   17  --   2.43366069E+02  1.71856627E+01  3.50175965E+00  7.77167889E+00
  30   30   30     Cl   17  --   2.44428356E+02  1.70474132E+01 -2.70214391E+00  7.82367509E+00
  31   31   31     Cl   17  --   2.29552490E+02  1.93106874E+01 -4.76427540E+00  7.76298927E+00
  32   32   32     Cl   17  --   2.39244777E+02  1.71518802E+01 -1.47160450E+00  7.82874134E+00
  33   33   33     Cl   17  --   2.22394360E+02  2.01357600E+01 -3.36959566E+00  7.77114270E+00
  34   34   34     Cl   17  --   2.33393641E+02  1.74951756E+01 -4.31594415E+00  7.76655398E+00
  35   35   35     Cl   17  --   2.34875802E+02  1.72965990E+01 -2.76328352E-01  7.82715476E+00
  36   36   36     Cl   17  --   2.36166911E+02  1.71801209E+01 -4.59495016E+00  7.75737562E+00
  37   37   37     Ca   20  --   8.79916543E+01  1.77175964E+01  4.39322013E-01  8.39485352E+00
  38   38   38     Ca   20  --   8.90374422E+01  1.75915953E+01  8.94001816E-01  8.39950201E+00
  39   39   39     Ca   20  --   8.75872478E+01  1.88938554E+01  5.77813642E+00  8.40445480E+00
  40   40   40     Ca   20  --   8.77852732E+01  1.79216745E+01  2.81270165E+00  8.40527350E+00
  41   41   41     Rb   37  --   1.93230745E+02  3.69463424E+01  1.55554007E+00  8.12511306E+00
  42   42   42     Rb   37  --   1.96709819E+02  3.78184462E+01  5.79252588E-01  8.12260026E+00
  43   43   43     Rb   37  --   1.99168745E+02  3.47031073E+01  2.36582057E-02  8.11721261E+00
  44   44   44     Rb   37  --   1.96194030E+02  3.80268925E+01  1.68518163E+00  8.12364313E+00
  45   45   45     Rb   37  --   1.98633538E+02  3.45939802E+01  7.56409551E-01  8.11665193E+00
  46   46   46     Rb   37  --   2.03697010E+02  3.45097041E+01 -1.37694063E-01  8.11793628E+00
  47   47   47     Rb   37  --   2.04922791E+02  3.48252442E+01 -4.28165720E-02  8.10956820E+00
  48   48   48     Rb   37  --   1.98197862E+02  3.44573695E+01 -5.90583235E-01  8.12164294E+00
  49   49   49     Rb   37  --   1.98515450E+02  3.45579021E+01 -4.59461649E-01  8.12294725E+00
  50   50   50     Rb   37  --   2.01121404E+02  3.47421883E+01  3.33779276E-01  8.11756583E+00
  51   51   51     Rb   37  --   2.02281915E+02  3.44494950E+01  1.58638211E-01  8.11631520E+00
  52   52   52     Rb   37  --   2.00135884E+02  3.68702248E+01  1.19243267E+00  8.12085178E+00
  53   53   53     Sr   38  --   1.22755866E+02  3.49017060E+01  2.07211651E+00  8.39225839E+00
  54   54   54     Sr   38  --   1.24055244E+02  3.48488648E+01  2.17613226E+00  8.38542322E+00
  55   55   55     Sr   38  --   1.23674222E+02  3.48880686E+01  4.58294974E+00  8.38240195E+00
  56   56   56     Sr   38  --   1.24094186E+02  3.53947828E+01  4.55545478E+00  8.38808867E+00
  57   57   57     Cd   48  --   1.06119930E+02  4.53692545E+01 -3.07110625E-01  1.07722072E+01
  58   58   58     Cd   48  --   1.07591077E+02  4.59657250E+01 -7.13655728E-01  1.07613817E+01
  59   59   59     Cd   48  --   1.04335831E+02  4.52137044E+01  8.81263270E+00  1.07685323E+01
  60   60   60     Cd   48  --   1.06039693E+02  4.80326445E+01 -6.67940172E-01  1.07723272E+01
------------------------------------------------------------------------------------------------
  Sum                            1.20980021E+04  1.45614634E+03 -3.37108119E-12  4.87999995E+02
```

The error bar is the root of the sum of the squares of the two changes in each element's mean. It covers the settings and the choice between these two functionals, and not the choice of how to divide space.

| Element | First run (e) | Lighter settings (e) | HSE06 (e) | ± |
| --- | --- | --- | --- | --- |
| Rb | +0.879 | +0.880 | +0.881 | 0.002 |
| Sr | +1.609 | +1.611 | +1.613 | 0.003 |
| Ca | +1.588 | +1.589 | +1.599 | 0.010 |
| Cd | +1.227 | +1.228 | +1.231 | 0.004 |
| Cl | -0.785 | -0.785 | -0.787 | 0.002 |

Hirshfeld's rule divides space otherwise. It shares the density at each point among the atoms in proportion to their free, neutral densities, and usually gives smaller charges. Here it was applied to the smooth valence density of the first run.

```
* Integrated atomic properties
# Integrable properties 1 to 4
# Id   cp   ncp   Name  Z   mult     Volume            Pop             Lap          electrons
  1    1    1      Cl   17  --   1.65491659E+02  1.72638341E+01 -1.43947399E+00  7.20301401E+00
  2    2    2      Cl   17  --   1.62393757E+02  1.67054029E+01 -1.22622934E+00  7.20249291E+00
  3    3    3      Cl   17  --   1.60291577E+02  1.69850328E+01 -1.03183721E+00  7.22200387E+00
  4    4    4      Cl   17  --   1.65497480E+02  1.75445149E+01 -1.47286093E+00  7.19341576E+00
  5    5    5      Cl   17  --   1.59244665E+02  1.74400378E+01 -1.23349666E+00  7.19814724E+00
  6    6    6      Cl   17  --   1.65232688E+02  1.69058312E+01 -1.24194099E+00  7.19574352E+00
  7    7    7      Cl   17  --   1.62292723E+02  1.70898774E+01 -1.22260068E+00  7.19951467E+00
  8    8    8      Cl   17  --   1.68672735E+02  1.87291979E+01 -1.48348612E+00  7.19844661E+00
  9    9    9      Cl   17  --   1.67457790E+02  1.73465067E+01 -1.46475306E+00  7.20605962E+00
  10   10   10     Cl   17  --   1.65464388E+02  1.67330426E+01 -1.45314811E+00  7.20045566E+00
  11   11   11     Cl   17  --   1.57291381E+02  1.71703922E+01 -1.08116831E+00  7.22899478E+00
  12   12   12     Cl   17  --   1.67190054E+02  1.69428575E+01 -1.46945103E+00  7.19445033E+00
  13   13   13     Cl   17  --   1.61191704E+02  1.68831475E+01 -1.26450795E+00  7.19628448E+00
  14   14   14     Cl   17  --   1.61776258E+02  1.70132873E+01 -1.27291683E+00  7.20131285E+00
  15   15   15     Cl   17  --   1.64280974E+02  1.67020013E+01 -1.45623310E+00  7.18486031E+00
  16   16   16     Cl   17  --   1.57569209E+02  1.69808266E+01 -1.04863583E+00  7.21926417E+00
  17   17   17     Cl   17  --   1.69662750E+02  1.71082226E+01 -1.45838256E+00  7.20116965E+00
  18   18   18     Cl   17  --   1.61341289E+02  1.68443493E+01 -1.26505886E+00  7.19102326E+00
  19   19   19     Cl   17  --   1.63454545E+02  1.79258653E+01 -1.46611684E+00  7.19792584E+00
  20   20   20     Cl   17  --   1.66332425E+02  1.70530546E+01 -1.01937031E+00  7.22341540E+00
  21   21   21     Cl   17  --   1.62041500E+02  1.70213933E+01 -1.20803128E+00  7.20074357E+00
  22   22   22     Cl   17  --   1.59038080E+02  1.72737500E+01 -1.24518720E+00  7.20636033E+00
  23   23   23     Cl   17  --   1.66148763E+02  1.84001736E+01 -1.50086894E+00  7.18336217E+00
  24   24   24     Cl   17  --   1.60133635E+02  1.71246856E+01 -1.22029895E+00  7.19164823E+00
  25   25   25     Cl   17  --   1.61628443E+02  1.69684377E+01 -1.22219972E+00  7.19776918E+00
  26   26   26     Cl   17  --   1.64290730E+02  1.74301982E+01 -1.45848309E+00  7.19663271E+00
  27   27   27     Cl   17  --   1.66567236E+02  1.68213187E+01 -1.44969215E+00  7.20852706E+00
  28   28   28     Cl   17  --   1.64355680E+02  1.70794667E+01 -1.45520315E+00  7.19731370E+00
  29   29   29     Cl   17  --   1.68860072E+02  1.68763449E+01 -1.24437823E+00  7.20327630E+00
  30   30   30     Cl   17  --   1.64553030E+02  1.70134200E+01 -1.43581200E+00  7.21128192E+00
  31   31   31     Cl   17  --   1.60895483E+02  1.67881118E+01 -1.26560206E+00  7.18674030E+00
  32   32   32     Cl   17  --   1.62702391E+02  1.67590861E+01 -1.45196131E+00  7.19007484E+00
  33   33   33     Cl   17  --   1.59861793E+02  1.70265548E+01 -1.26858169E+00  7.19324592E+00
  34   34   34     Cl   17  --   1.65529134E+02  1.81114078E+01 -1.26879662E+00  7.18895012E+00
  35   35   35     Cl   17  --   1.62180329E+02  1.74666044E+01 -1.45596203E+00  7.20018266E+00
  36   36   36     Cl   17  --   1.65887066E+02  1.72722442E+01 -1.23785936E+00  7.19529875E+00
  37   37   37     Ca   20  --   2.38932268E+02  1.91864000E+01  2.96215783E+00  9.74452166E+00
  38   38   38     Ca   20  --   2.37427378E+02  1.92367440E+01  2.97705162E+00  9.74506566E+00
  39   39   39     Ca   20  --   2.34576980E+02  1.95942753E+01  2.97464750E+00  9.75359423E+00
  40   40   40     Ca   20  --   2.30679198E+02  1.90930279E+01  2.97316053E+00  9.75757488E+00
  41   41   41     Rb   37  --   2.85082770E+02  3.57176073E+01  1.66460781E+00  8.76143042E+00
  42   42   42     Rb   37  --   2.83481117E+02  3.53157830E+01  1.63400064E+00  8.74974952E+00
  43   43   43     Rb   37  --   2.86912572E+02  3.58554785E+01  1.61857751E+00  8.73843658E+00
  44   44   44     Rb   37  --   2.87186633E+02  3.53137085E+01  1.64196257E+00  8.75320225E+00
  45   45   45     Rb   37  --   2.87874316E+02  4.04569440E+01  1.64040189E+00  8.74375509E+00
  46   46   46     Rb   37  --   2.92798741E+02  3.87633507E+01  1.55337642E+00  8.72304758E+00
  47   47   47     Rb   37  --   2.92902009E+02  3.52260151E+01  1.60295833E+00  8.72593041E+00
  48   48   48     Rb   37  --   2.84722577E+02  3.55397629E+01  1.61688941E+00  8.74414248E+00
  49   49   49     Rb   37  --   2.86644900E+02  3.83953724E+01  1.55628607E+00  8.73209534E+00
  50   50   50     Rb   37  --   2.90243142E+02  3.53902686E+01  1.57734919E+00  8.73022099E+00
  51   51   51     Rb   37  --   2.89438576E+02  3.55370207E+01  1.54028150E+00  8.71894633E+00
  52   52   52     Rb   37  --   2.90505719E+02  3.59489849E+01  1.56777727E+00  8.73083254E+00
  53   53   53     Sr   38  --   2.85381060E+02  3.64536032E+01  3.05400412E+00  9.70253292E+00
  54   54   54     Sr   38  --   2.92197513E+02  3.61017028E+01  3.05083840E+00  9.68736355E+00
  55   55   55     Sr   38  --   2.92919198E+02  3.62964969E+01  3.03784395E+00  9.68585569E+00
  56   56   56     Sr   38  --   2.89573494E+02  4.06539657E+01  3.05388373E+00  9.69166735E+00
  57   57   57     Cd   48  --   1.62632254E+02  4.60723818E+01  1.04505068E+00  1.15444510E+01
  58   58   58     Cd   48  --   1.65949550E+02  5.08463019E+01  1.05358587E+00  1.15332045E+01
  59   59   59     Cd   48  --   1.59843593E+02  4.58922499E+01  1.01967559E+00  1.15473622E+01
  60   60   60     Cd   48  --   1.63293089E+02  4.59994509E+01  1.04421810E+00  1.15456142E+01
------------------------------------------------------------------------------------------------
  Sum                            1.20980021E+04  1.47168738E+03 -3.53793883E-10  4.88000000E+02
```

critic2 took 36.5 s, reading the grids included, with 16 threads (AMD EPYC).

| Element | Valence | Mean N | Hirshfeld charge (e) | Bader charge (e) |
| --- | --- | --- | --- | --- |
| Rb | 9 | 8.738 | +0.262 | +0.879 |
| Sr | 10 | 9.692 | +0.308 | +1.609 |
| Ca | 10 | 9.750 | +0.250 | +1.588 |
| Cd | 12 | 11.543 | +0.457 | +1.227 |
| Cl | 7 | 7.200 | -0.200 | -0.785 |

The nominal charges are oxidation states that were assumed with the composition, and not calculated, so they need not be this structure's. Against them the mean Bader charges are Rb +0.88 for +1 (88%), Sr +1.61 for +2 (80%), Ca +1.59 for +2 (79%), Cd +1.23 for +2 (61%) and Cl -0.78 for -1 (78%).

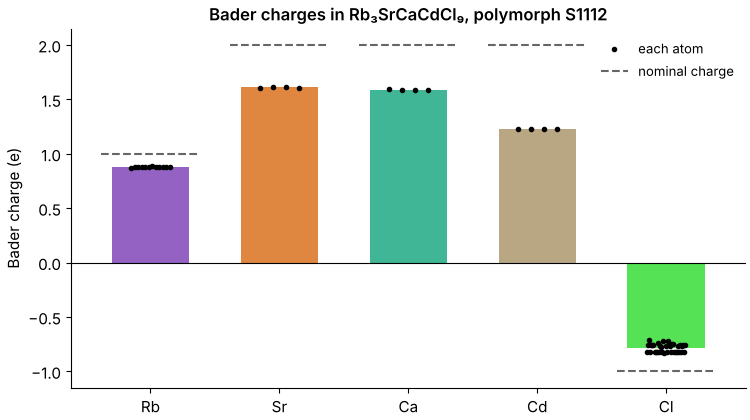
The Bader charge of each atom (dots) and each element's mean (bars), with the assumed nominal charges (dashed).

Neighbours are pairs with no third atom in the sphere that they span, and within 1.2 times either atom's nearest distance, with each distance scaled by the two covalent radii. A contact with under a fifth of the density of the densest one between the same elements is left out, as is one whose line dips twice. Along each pair's straight line the density of all electrons was interpolated, and its least value found. That lies close to the bond critical point of an unbent bond. It is low where closed shells touch, and higher where electrons are shared. Its place divides the distance into two radii.

| Pair | Distance (Å) | In the cell | Least density (e/Å³) | First radius (Å) | Second radius (Å) |
| --- | --- | --- | --- | --- | --- |
| Cd3–Cl24 | 2.545 | 1 | 0.355 | 1.22 | 1.32 |
| Cd1–Cl25 | 2.569 | 1 | 0.338 | 1.23 | 1.34 |
| Cd4–Cl21 | 2.569 | 1 | 0.338 | 1.23 | 1.34 |
| Cd3–Cl31 | 2.581 | 1 | 0.328 | 1.24 | 1.34 |
| Cd2–Cl36 | 2.585 | 1 | 0.327 | 1.24 | 1.34 |
| Cd2–Cl7 | 2.586 | 1 | 0.327 | 1.24 | 1.34 |
| Cd4–Cl6 | 2.592 | 1 | 0.322 | 1.24 | 1.35 |
| Cd4–Cl2 | 2.595 | 1 | 0.319 | 1.25 | 1.35 |
| Cd1–Cl34 | 2.605 | 1 | 0.312 | 1.25 | 1.35 |
| Cd1–Cl5 | 2.611 | 1 | 0.308 | 1.25 | 1.36 |
| Cd3–Cl18 | 2.623 | 1 | 0.299 | 1.26 | 1.36 |
| Cd3–Cl13 | 2.626 | 1 | 0.297 | 1.26 | 1.37 |
| Cd3–Cl33 | 2.633 | 1 | 0.293 | 1.26 | 1.37 |
| Cd4–Cl3 | 2.635 | 1 | 0.292 | 1.26 | 1.37 |
| Cd1–Cl20 | 2.636 | 1 | 0.289 | 1.27 | 1.37 |
| Cd1–Cl16 | 2.643 | 1 | 0.285 | 1.27 | 1.37 |
| Cd4–Cl20 | 2.644 | 1 | 0.284 | 1.27 | 1.37 |
| Cd2–Cl29 | 2.656 | 1 | 0.281 | 1.27 | 1.38 |
| Cd2–Cl14 | 2.661 | 1 | 0.275 | 1.28 | 1.38 |
| Cd2–Cl22 | 2.663 | 1 | 0.277 | 1.28 | 1.38 |
| Cd3–Cl16 | 2.665 | 1 | 0.272 | 1.28 | 1.39 |
| Cd1–Cl11 | 2.692 | 1 | 0.258 | 1.29 | 1.40 |
| Cd2–Cl3 | 2.694 | 1 | 0.255 | 1.29 | 1.40 |
| Cd4–Cl11 | 2.719 | 1 | 0.243 | 1.31 | 1.41 |
| Ca2–Cl35 | 2.674 | 1 | 0.217 | 1.23 | 1.44 |
| Ca3–Cl26 | 2.675 | 1 | 0.216 | 1.23 | 1.44 |
| Ca2–Cl4 | 2.679 | 1 | 0.213 | 1.23 | 1.45 |
| Ca3–Cl19 | 2.681 | 1 | 0.212 | 1.23 | 1.45 |
| Ca4–Cl15 | 2.682 | 1 | 0.211 | 1.23 | 1.45 |
| Ca1–Cl1 | 2.683 | 1 | 0.212 | 1.23 | 1.45 |
| Ca3–Cl12 | 2.692 | 1 | 0.207 | 1.24 | 1.45 |
| Ca2–Cl8 | 2.694 | 1 | 0.207 | 1.24 | 1.45 |
| Ca4–Cl32 | 2.698 | 1 | 0.204 | 1.24 | 1.46 |
| Ca4–Cl23 | 2.700 | 1 | 0.203 | 1.24 | 1.46 |
| Ca1–Cl28 | 2.701 | 1 | 0.202 | 1.24 | 1.46 |
| Ca1–Cl10 | 2.712 | 1 | 0.198 | 1.25 | 1.46 |
| Ca3–Cl5 | 2.712 | 1 | 0.193 | 1.25 | 1.46 |
| Ca3–Cl15 | 2.712 | 1 | 0.197 | 1.25 | 1.46 |
| Ca4–Cl18 | 2.712 | 1 | 0.193 | 1.25 | 1.46 |
| Ca4–Cl33 | 2.713 | 1 | 0.193 | 1.25 | 1.47 |
| Ca1–Cl17 | 2.716 | 1 | 0.197 | 1.25 | 1.47 |
| Ca1–Cl32 | 2.721 | 1 | 0.191 | 1.25 | 1.47 |
| Ca1–Cl23 | 2.738 | 1 | 0.184 | 1.26 | 1.48 |
| Ca4–Cl14 | 2.742 | 1 | 0.182 | 1.26 | 1.48 |
| Ca3–Cl34 | 2.749 | 1 | 0.177 | 1.26 | 1.48 |
| Ca2–Cl13 | 2.753 | 1 | 0.175 | 1.27 | 1.49 |
| Ca2–Cl29 | 2.761 | 1 | 0.175 | 1.27 | 1.49 |
| Ca2–Cl22 | 2.768 | 1 | 0.172 | 1.27 | 1.49 |
| Sr1–Cl24 | 2.799 | 1 | 0.205 | 1.34 | 1.46 |
| Sr1–Cl27 | 2.802 | 1 | 0.211 | 1.34 | 1.46 |
| Sr4–Cl30 | 2.803 | 1 | 0.211 | 1.35 | 1.46 |
| Sr3–Cl30 | 2.808 | 1 | 0.207 | 1.35 | 1.46 |
| Sr4–Cl9 | 2.808 | 1 | 0.208 | 1.35 | 1.46 |
| Sr4–Cl28 | 2.809 | 1 | 0.207 | 1.35 | 1.46 |
| Sr3–Cl9 | 2.822 | 1 | 0.201 | 1.35 | 1.47 |
| Sr2–Cl1 | 2.828 | 1 | 0.199 | 1.36 | 1.47 |
| Sr3–Cl27 | 2.831 | 1 | 0.197 | 1.36 | 1.47 |
| Sr2–Cl19 | 2.833 | 1 | 0.196 | 1.36 | 1.47 |
| Sr1–Cl17 | 2.836 | 1 | 0.196 | 1.36 | 1.47 |
| Sr2–Cl21 | 2.837 | 1 | 0.191 | 1.36 | 1.48 |
| Sr1–Cl31 | 2.840 | 1 | 0.188 | 1.36 | 1.48 |
| Sr2–Cl6 | 2.841 | 1 | 0.189 | 1.36 | 1.48 |
| Sr1–Cl2 | 2.842 | 1 | 0.190 | 1.36 | 1.48 |
| Sr2–Cl4 | 2.844 | 1 | 0.191 | 1.37 | 1.48 |
| Sr3–Cl8 | 2.844 | 1 | 0.191 | 1.37 | 1.48 |
| Sr2–Cl12 | 2.846 | 1 | 0.191 | 1.37 | 1.48 |
| Sr3–Cl26 | 2.847 | 1 | 0.191 | 1.37 | 1.48 |
| Sr4–Cl7 | 2.849 | 1 | 0.186 | 1.37 | 1.48 |
| Sr1–Cl10 | 2.855 | 1 | 0.188 | 1.37 | 1.48 |
| Sr3–Cl35 | 2.857 | 1 | 0.186 | 1.37 | 1.49 |
| Sr4–Cl25 | 2.872 | 1 | 0.177 | 1.38 | 1.49 |
| Sr4–Cl36 | 2.888 | 1 | 0.171 | 1.39 | 1.50 |
| Rb1–Cl30 | 3.172 | 1 | 0.098 | 1.55 | 1.62 |
| Rb9–Cl9 | 3.225 | 1 | 0.087 | 1.58 | 1.64 |
| Rb9–Cl22 | 3.230 | 1 | 0.088 | 1.58 | 1.65 |
| Rb2–Cl5 | 3.236 | 1 | 0.087 | 1.59 | 1.65 |
| Rb2–Cl10 | 3.240 | 1 | 0.086 | 1.59 | 1.65 |
| Rb8–Cl1 | 3.241 | 1 | 0.085 | 1.59 | 1.65 |
| Rb9–Cl32 | 3.250 | 1 | 0.084 | 1.59 | 1.66 |
| Rb8–Cl15 | 3.260 | 1 | 0.083 | 1.60 | 1.66 |
| Rb4–Cl26 | 3.262 | 1 | 0.081 | 1.60 | 1.66 |
| Rb1–Cl11 | 3.277 | 1 | 0.080 | 1.61 | 1.67 |
| Rb12–Cl28 | 3.282 | 1 | 0.078 | 1.61 | 1.67 |
| Rb10–Cl21 | 3.293 | 1 | 0.077 | 1.61 | 1.68 |
| Rb11–Cl35 | 3.294 | 1 | 0.077 | 1.61 | 1.68 |
| Rb5–Cl19 | 3.302 | 1 | 0.075 | 1.62 | 1.68 |
| Rb5–Cl24 | 3.303 | 1 | 0.075 | 1.62 | 1.68 |
| Rb6–Cl17 | 3.303 | 1 | 0.075 | 1.62 | 1.68 |
| Rb1–Cl29 | 3.309 | 1 | 0.074 | 1.62 | 1.69 |
| Rb4–Cl3 | 3.312 | 1 | 0.074 | 1.62 | 1.69 |
| Rb6–Cl7 | 3.320 | 1 | 0.073 | 1.63 | 1.69 |
| Rb9–Cl31 | 3.323 | 1 | 0.072 | 1.63 | 1.69 |
| Rb4–Cl4 | 3.328 | 1 | 0.071 | 1.63 | 1.70 |
| Rb12–Cl14 | 3.330 | 1 | 0.072 | 1.63 | 1.70 |
| Rb7–Cl19 | 3.331 | 1 | 0.071 | 1.63 | 1.70 |
| Rb12–Cl27 | 3.342 | 1 | 0.069 | 1.64 | 1.70 |
| Rb2–Cl33 | 3.348 | 1 | 0.069 | 1.64 | 1.71 |
| Rb3–Cl3 | 3.352 | 1 | 0.069 | 1.64 | 1.71 |
| Rb8–Cl11 | 3.354 | 1 | 0.068 | 1.64 | 1.71 |
| Rb4–Cl25 | 3.361 | 1 | 0.067 | 1.65 | 1.71 |
| Rb3–Cl8 | 3.362 | 1 | 0.067 | 1.65 | 1.71 |
| Rb1–Cl12 | 3.364 | 1 | 0.066 | 1.65 | 1.72 |
| Rb1–Cl21 | 3.368 | 1 | 0.067 | 1.65 | 1.72 |
| Rb2–Cl6 | 3.370 | 1 | 0.066 | 1.65 | 1.72 |
| Rb8–Cl16 | 3.370 | 1 | 0.067 | 1.65 | 1.72 |
| Rb3–Cl25 | 3.371 | 1 | 0.065 | 1.65 | 1.72 |
| Rb10–Cl36 | 3.374 | 1 | 0.065 | 1.65 | 1.72 |
| Rb7–Cl2 | 3.381 | 1 | 0.064 | 1.66 | 1.72 |
| Rb6–Cl8 | 3.383 | 1 | 0.065 | 1.66 | 1.73 |
| Rb5–Cl20 | 3.389 | 1 | 0.064 | 1.66 | 1.73 |
| Rb12–Cl13 | 3.393 | 1 | 0.063 | 1.66 | 1.73 |
| Rb10–Cl30 | 3.396 | 1 | 0.063 | 1.66 | 1.73 |
| Rb3–Cl12 | 3.399 | 1 | 0.063 | 1.67 | 1.73 |
| Rb4–Cl22 | 3.401 | 1 | 0.061 | 1.67 | 1.73 |
| Rb6–Cl18 | 3.401 | 1 | 0.062 | 1.67 | 1.73 |
| Rb11–Cl33 | 3.409 | 1 | 0.061 | 1.67 | 1.74 |
| Rb8–Cl31 | 3.424 | 1 | 0.059 | 1.68 | 1.75 |
| Rb12–Cl24 | 3.424 | 1 | 0.059 | 1.68 | 1.75 |
| Rb5–Cl23 | 3.439 | 1 | 0.057 | 1.69 | 1.75 |
| Rb11–Cl32 | 3.442 | 1 | 0.058 | 1.69 | 1.76 |
| Rb10–Cl35 | 3.450 | 1 | 0.056 | 1.66 | 1.79 |
| Rb4–Cl20 | 3.454 | 1 | 0.056 | 1.69 | 1.76 |
| Rb11–Cl28 | 3.461 | 1 | 0.055 | 1.66 | 1.80 |
| Rb6–Cl14 | 3.478 | 1 | 0.053 | 1.67 | 1.81 |
| Rb8–Cl2 | 3.478 | 1 | 0.053 | 1.70 | 1.77 |
| Rb10–Cl26 | 3.486 | 1 | 0.053 | 1.67 | 1.81 |
| Rb2–Cl11 | 3.487 | 1 | 0.052 | 1.67 | 1.81 |
| Rb7–Cl16 | 3.491 | 1 | 0.052 | 1.68 | 1.82 |
| Rb6–Cl13 | 3.492 | 1 | 0.052 | 1.68 | 1.82 |
| Rb10–Cl34 | 3.493 | 1 | 0.051 | 1.68 | 1.82 |
| Rb1–Cl3 | 3.496 | 1 | 0.052 | 1.68 | 1.82 |
| Rb12–Cl29 | 3.496 | 1 | 0.051 | 1.68 | 1.82 |
| Rb11–Cl27 | 3.497 | 1 | 0.051 | 1.68 | 1.82 |
| Rb11–Cl36 | 3.499 | 1 | 0.051 | 1.68 | 1.82 |
| Rb3–Cl7 | 3.520 | 1 | 0.048 | 1.69 | 1.83 |
| Rb7–Cl18 | 3.533 | 1 | 0.047 | 1.70 | 1.84 |
| Rb7–Cl1 | 3.533 | 1 | 0.048 | 1.70 | 1.84 |
| Rb2–Cl16 | 3.537 | 1 | 0.047 | 1.70 | 1.84 |
| Rb5–Cl5 | 3.548 | 1 | 0.046 | 1.70 | 1.84 |
| Rb10–Cl4 | 3.548 | 1 | 0.046 | 1.70 | 1.84 |
| Rb9–Cl13 | 3.570 | 1 | 0.044 | 1.71 | 1.86 |
| Rb4–Cl9 | 3.588 | 1 | 0.043 | 1.72 | 1.87 |
| Rb6–Cl22 | 3.590 | 1 | 0.043 | 1.72 | 1.87 |
| Rb3–Cl11 | 3.630 | 1 | 0.039 | 1.74 | 1.89 |
| Rb5–Cl10 | 3.633 | 1 | 0.039 | 1.74 | 1.89 |
| Rb2–Cl15 | 3.634 | 1 | 0.038 | 1.74 | 1.89 |
| Rb9–Cl18 | 3.636 | 1 | 0.039 | 1.75 | 1.89 |
| Rb5–Cl16 | 3.647 | 1 | 0.037 | 1.75 | 1.90 |
| Rb3–Cl6 | 3.650 | 1 | 0.038 | 1.75 | 1.90 |
| Rb5–Cl6 | 3.650 | 1 | 0.037 | 1.75 | 1.90 |
| Rb2–Cl31 | 3.651 | 1 | 0.038 | 1.75 | 1.90 |
| Rb11–Cl14 | 3.655 | 1 | 0.037 | 1.75 | 1.90 |
| Rb3–Cl5 | 3.665 | 1 | 0.037 | 1.76 | 1.91 |
| Rb12–Cl23 | 3.676 | 1 | 0.036 | 1.76 | 1.91 |
| Rb7–Cl34 | 3.678 | 1 | 0.036 | 1.77 | 1.91 |
| Rb12–Cl33 | 3.682 | 1 | 0.035 | 1.77 | 1.91 |
| Rb4–Cl36 | 3.729 | 1 | 0.033 | 1.79 | 1.94 |
| Rb9–Cl17 | 3.731 | 1 | 0.032 | 1.79 | 1.94 |
| Rb7–Cl23 | 3.761 | 1 | 0.030 | 1.81 | 1.96 |
| Rb1–Cl34 | 3.795 | 1 | 0.028 | 1.82 | 1.97 |
| Rb1–Cl25 | 3.806 | 1 | 0.028 | 1.83 | 1.98 |
| Rb8–Cl34 | 3.824 | 1 | 0.027 | 1.84 | 1.99 |
| Rb7–Cl24 | 3.932 | 1 | 0.022 | 1.89 | 2.04 |
| Rb7–Cl20 | 3.937 | 1 | 0.021 | 1.89 | 2.05 |
| Rb11–Cl13 | 3.943 | 1 | 0.021 | 1.89 | 2.05 |
| Rb3–Cl4 | 3.951 | 1 | 0.021 | 1.90 | 2.05 |
| Rb1–Cd4 | 4.141 | 1 | 0.026 | 1.95 | 2.19 |
| Rb4–Cd2 | 4.265 | 1 | 0.023 | 1.96 | 2.30 |
| Rb10–Sr3 | 4.367 | 1 | 0.020 | 2.05 | 2.31 |
| Rb4–Sr4 | 4.379 | 1 | 0.017 | 2.10 | 2.28 |

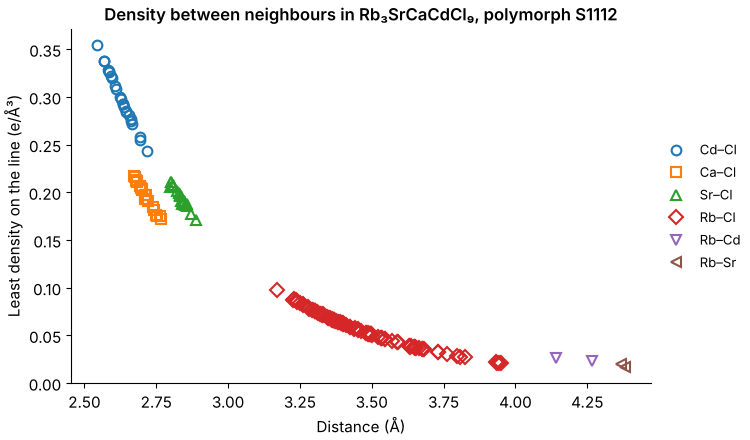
The least electron density on the straight line between each pair of neighbours, against their distance.

This is the density in e/Å³ along the densest contact of each pair of elements, against the share of the way from the first atom to the second.

| Share | Cd–Cl, 2.54 Å | Ca–Cl, 2.67 Å | Sr–Cl, 2.80 Å | Rb–Cl, 3.17 Å | Rb–Cd, 4.14 Å | Rb–Sr, 4.37 Å |
| --- | --- | --- | --- | --- | --- | --- |
| 0.15 | 20 | 6.09 | 9.72 | 5.9 | 2.67 | 2.37 |
| 0.20 | 11.3 | 4.14 | 3.72 | 2.54 | 1.27 | 1.05 |
| 0.25 | 5.08 | 2.27 | 2.2 | 1.44 | 0.525 | 0.404 |
| 0.30 | 2.17 | 1.1 | 1.22 | 0.756 | 0.202 | 0.146 |
| 0.35 | 0.992 | 0.528 | 0.638 | 0.374 | 0.0796 | 0.0556 |
| 0.40 | 0.534 | 0.289 | 0.345 | 0.189 | 0.038 | 0.0276 |
| 0.45 | 0.377 | 0.219 | 0.228 | 0.113 | 0.0268 | 0.0205 |
| 0.50 | 0.361 | 0.241 | 0.216 | 0.0987 | 0.0274 | 0.0205 |
| 0.55 | 0.44 | 0.332 | 0.278 | 0.131 | 0.0342 | 0.0231 |
| 0.60 | 0.609 | 0.497 | 0.415 | 0.213 | 0.0486 | 0.0291 |
| 0.65 | 0.88 | 0.762 | 0.651 | 0.375 | 0.0797 | 0.0472 |
| 0.70 | 1.27 | 1.15 | 1.02 | 0.665 | 0.162 | 0.113 |
| 0.75 | 1.72 | 1.63 | 1.51 | 1.13 | 0.422 | 0.343 |
| 0.80 | 2.19 | 2.11 | 2.01 | 1.72 | 1.42 | 1.03 |
| 0.85 | 4.88 | 4.01 | 3.38 | 2.45 | 5.57 | 2.61 |

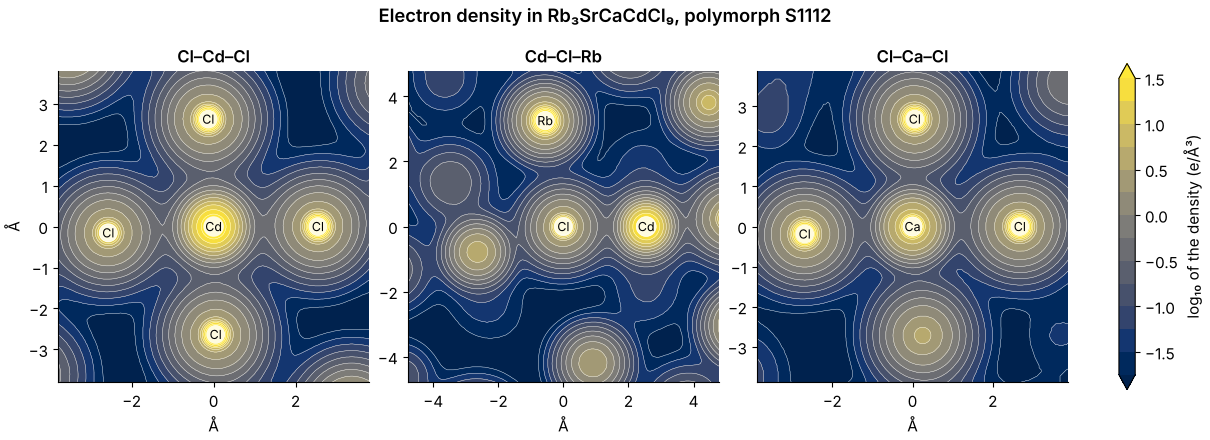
The density of all electrons in planes through Cl–Cd–Cl, Cd–Cl–Rb and Cl–Ca–Cl, with contours a quarter of a decade apart. Atoms within 0.35 Å of a plane are labelled.

The electron localisation function, ELF, is near 1 where electrons pair, 0.5 in a uniform gas, and near 0 between closed shells. It was found from the smooth valence orbitals on a grid of 64×64×108 points, so it is only qualitative near a nucleus, and means nothing inside the cores. These are its values along the same lines.

| Share | Cd–Cl | Ca–Cl | Sr–Cl | Rb–Cl | Rb–Cd | Rb–Sr |
| --- | --- | --- | --- | --- | --- | --- |
| 0.25 | 0.12 | 0.85 | 0.88 | 0.89 | 0.82 | 0.79 |
| 0.30 | 0.21 | 0.76 | 0.85 | 0.85 | 0.59 | 0.49 |
| 0.35 | 0.23 | 0.44 | 0.65 | 0.69 | 0.16 | 0.09 |
| 0.40 | 0.18 | 0.12 | 0.28 | 0.29 | 0.02 | 0.01 |
| 0.45 | 0.14 | 0.07 | 0.10 | 0.06 | 0.01 | 0.01 |
| 0.50 | 0.24 | 0.24 | 0.14 | 0.05 | 0.01 | 0.01 |
| 0.55 | 0.51 | 0.56 | 0.39 | 0.21 | 0.03 | 0.01 |
| 0.60 | 0.74 | 0.80 | 0.71 | 0.59 | 0.04 | 0.01 |
| 0.65 | 0.84 | 0.86 | 0.84 | 0.80 | 0.07 | 0.02 |
| 0.70 | 0.86 | 0.88 | 0.88 | 0.87 | 0.11 | 0.13 |
| 0.75 | 0.84 | 0.87 | 0.87 | 0.89 | 0.21 | 0.59 |

| Pair | Mean ELF where the density is least |
| --- | --- |
| Cd–Cl | 0.15 |
| Ca–Cl | 0.08 |
| Sr–Cl | 0.08 |
| Rb–Cl | 0.03 |
| Rb–Cd | 0.01 |
| Rb–Sr | 0.01 |

Its maxima above 0.6 that lie over 0.45 Å from every nucleus mark bonding pairs, lone pairs, or the closed outer shell of an anion or a cation. One this close to a heavy atom can lie inside its core. In a void with almost no density the function is unreliable. Those over 0.5 Å beyond the nearest atom's covalent radius aren't listed. This is the highest beside each site.

| Nearest site | ELF | Fractional position | Distance (Å) | Next nearest | Its distance (Å) |
| --- | --- | --- | --- | --- | --- |
| Rb9 | 0.90 | 0.969 0.922 0.157 | 0.77 | Cl9 | 2.86 |
| Rb6 | 0.90 | 0.922 0.312 0.185 | 0.76 | Cl22 | 2.86 |
| Rb7 | 0.90 | 0.109 0.641 0.778 | 0.76 | Cl19 | 3.01 |
| Rb1 | 0.90 | 0.281 0.250 0.472 | 0.79 | Cl30 | 2.87 |
| Rb11 | 0.90 | 0.375 0.875 0.176 | 0.76 | Cl36 | 2.94 |
| Rb8 | 0.90 | 0.094 0.078 0.852 | 0.78 | Cl1 | 2.87 |
| Rb3 | 0.90 | 0.734 0.188 0.491 | 0.77 | Cl8 | 3.06 |
| Rb10 | 0.90 | 0.281 0.828 0.463 | 0.77 | Cl21 | 3.04 |
| Rb12 | 0.90 | 0.438 0.328 0.139 | 0.77 | Cl13 | 2.91 |
| Rb4 | 0.90 | 0.875 0.781 0.463 | 0.77 | Cl3 | 2.91 |
| Rb5 | 0.90 | 0.609 0.625 0.769 | 0.76 | Cl19 | 2.76 |
| Rb2 | 0.90 | 0.578 0.094 0.796 | 0.78 | Cl6 | 2.94 |
| Cl3 | 0.90 | 0.906 0.047 0.481 | 0.78 | Rb3 | 2.70 |
| Cl7 | 0.89 | 0.969 0.312 0.361 | 0.75 | Rb3 | 2.78 |
| Cl29 | 0.89 | 0.312 0.188 0.361 | 0.80 | Rb1 | 2.56 |
| Cl21 | 0.89 | 0.203 0.906 0.574 | 0.77 | Rb10 | 2.59 |
| Cl36 | 0.89 | 0.203 0.844 0.343 | 0.76 | Rb10 | 2.71 |
| Cl20 | 0.89 | 0.828 0.656 0.685 | 0.79 | Rb5 | 2.60 |
| Cl16 | 0.89 | 0.906 0.406 0.815 | 0.78 | Rb7 | 2.72 |
| Cl22 | 0.89 | 0.875 0.016 0.269 | 0.81 | Rb9 | 2.44 |
| Cl25 | 0.89 | 0.891 0.469 0.491 | 0.78 | Rb3 | 2.72 |
| Cl5 | 0.89 | 0.641 0.344 0.722 | 0.79 | Rb2 | 2.54 |
| Cl6 | 0.89 | 0.656 0.953 0.722 | 0.75 | Rb2 | 2.66 |
| Sr4 | 0.89 | 0.141 0.547 0.306 | 0.68 | Cl7 | 2.46 |
| Cl24 | 0.89 | 0.703 0.516 0.935 | 0.77 | Rb5 | 2.54 |
| Sr3 | 0.89 | 0.594 0.547 0.361 | 0.69 | Cl26 | 2.34 |
| Cl11 | 0.89 | 0.969 0.156 0.694 | 0.80 | Rb8 | 2.56 |
| Cl2 | 0.89 | 0.953 0.797 0.815 | 0.76 | Rb7 | 2.67 |
| Sr2 | 0.89 | 0.422 0.938 0.694 | 0.71 | Cl1 | 2.39 |
| Cl26 | 0.89 | 0.609 0.609 0.500 | 0.80 | Rb4 | 2.49 |
| Sr1 | 0.89 | 0.750 0.781 0.019 | 0.69 | Cl27 | 2.43 |
| Cl34 | 0.89 | 0.188 0.516 0.602 | 0.79 | Rb10 | 2.72 |
| Cl18 | 0.89 | 0.984 0.312 0.028 | 0.76 | Rb6 | 2.64 |
| Cl17 | 0.89 | 0.969 0.625 0.074 | 0.80 | Rb6 | 2.52 |
| Cl35 | 0.89 | 0.516 0.875 0.259 | 0.77 | Rb11 | 2.53 |
| Cl31 | 0.89 | 0.859 0.031 0.944 | 0.81 | Rb8 | 2.63 |
| Cl1 | 0.89 | 0.203 0.922 0.824 | 0.78 | Rb8 | 2.46 |
| Cl33 | 0.89 | 0.516 0.156 0.972 | 0.80 | Rb2 | 2.80 |
| Cl28 | 0.89 | 0.312 0.609 0.148 | 0.79 | Rb12 | 2.58 |
| Cl14 | 0.89 | 0.234 0.250 0.148 | 0.79 | Rb12 | 2.57 |
| Cl23 | 0.89 | 0.375 0.531 0.926 | 0.82 | Rb5 | 2.62 |
| Cl12 | 0.89 | 0.406 0.219 0.565 | 0.82 | Rb1 | 2.69 |
| Cl10 | 0.89 | 0.547 0.875 0.898 | 0.82 | Rb2 | 2.47 |
| Cl13 | 0.89 | 0.719 0.250 0.148 | 0.78 | Cd3 | 2.74 |
| Cl4 | 0.89 | 0.594 0.906 0.481 | 0.76 | Rb4 | 2.58 |
| Cl32 | 0.89 | 0.156 0.969 0.056 | 0.79 | Rb9 | 2.53 |
| Cl15 | 0.89 | 0.281 0.219 0.824 | 0.77 | Rb8 | 2.55 |
| Cl30 | 0.89 | 0.297 0.453 0.407 | 0.79 | Rb1 | 2.39 |
| Cl8 | 0.89 | 0.688 0.312 0.370 | 0.79 | Rb3 | 2.59 |
| Cl9 | 0.89 | 0.875 0.750 0.259 | 0.78 | Rb9 | 2.47 |
| Cl19 | 0.89 | 0.344 0.625 0.741 | 0.78 | Rb7 | 2.62 |
| Cl27 | 0.89 | 0.547 0.594 0.157 | 0.80 | Rb12 | 2.55 |

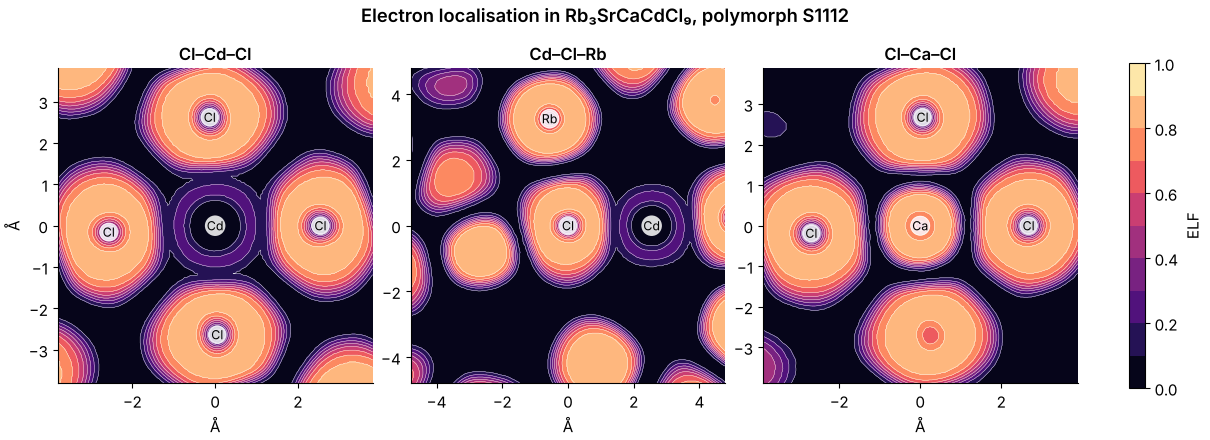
The electron localisation function of the valence electrons in planes through Cl–Cd–Cl, Cd–Cl–Rb and Cl–Ca–Cl. Atoms within 0.35 Å of a plane are labelled, and values inside their cores mean nothing. Any specks or ragged edges where the density is low are numerical noise.

VASP averages an electron's electrostatic energy in the smooth density over a small sphere round each nucleus. Between atoms of one element, a lower energy tends to bind the core electrons more tightly. It isn't a core level, which also feels exchange and correlation, and the true shape of the atom's own shells inside its sphere. So calculated core levels can split by more or less. These are VASP's values in eV, with the atoms in order of atomic number.

```
 average (electrostatic) potential at core
       1-151.0382       2-151.3119       3-151.3606       4-151.1085       5-151.2587
       6-151.4203       7-151.2845       8-151.1346       9-151.0903      10-151.0586
      11-151.3951      12-151.1886      13-151.4152      14-151.3537      15-151.1825
      16-151.4779      17-151.0772      18-151.4710      19-151.1277      20-151.3385
      21-151.3113      22-151.1741      23-151.1650      24-151.4687      25-151.3213
      26-151.0294      27-151.0529      28-151.0950      29-151.2370      30-151.0201
      31-151.6620      32-151.1216      33-151.4495      34-151.3711      35-151.0069
      36-151.3860      37-101.3856      38-101.5499      39-101.4555      40-101.6104
      41 -58.5006      42 -58.6464      43 -58.6803      44 -58.5043      45 -58.6710
      46 -58.7337      47 -58.8322      48 -58.6856      49 -58.6485      50 -58.6528
      51 -58.7582      52 -58.6570      53 -63.1722      54 -63.1511      55 -62.9543
      56 -63.1345      57 -75.1059      58 -75.0693      59 -75.1950      60 -75.0783
```

| Site | Energy at the core (eV) | Below the element's mean (eV) | Madelung potential of the Bader charges (V) | Of the nominal charges (V) |
| --- | --- | --- | --- | --- |
| Rb1 | -58.501 | -0.16 | -6.78 | -7.88 |
| Rb2 | -58.646 | -0.02 | -6.56 | -7.63 |
| Rb3 | -58.680 | +0.02 | -6.64 | -7.78 |
| Rb4 | -58.504 | -0.16 | -6.83 | -8.01 |
| Rb5 | -58.671 | +0.01 | -6.64 | -7.71 |
| Rb6 | -58.734 | +0.07 | -6.44 | -7.55 |
| Rb7 | -58.832 | +0.17 | -6.44 | -7.45 |
| Rb8 | -58.686 | +0.02 | -6.49 | -7.54 |
| Rb9 | -58.648 | -0.02 | -6.52 | -7.67 |
| Rb10 | -58.653 | -0.01 | -6.66 | -7.84 |
| Rb11 | -58.758 | +0.09 | -6.50 | -7.64 |
| Rb12 | -58.657 | -0.01 | -6.56 | -7.70 |
| Sr1 | -63.172 | +0.07 | -12.11 | -15.33 |
| Sr2 | -63.151 | +0.05 | -12.31 | -15.47 |
| Sr3 | -62.954 | -0.15 | -12.58 | -15.75 |
| Sr4 | -63.135 | +0.03 | -12.28 | -15.56 |
| Ca1 | -101.386 | -0.11 | -13.27 | -16.64 |
| Ca2 | -101.550 | +0.05 | -12.97 | -16.44 |
| Ca3 | -101.456 | -0.04 | -13.05 | -16.52 |
| Ca4 | -101.610 | +0.11 | -12.72 | -16.13 |
| Cd1 | -75.106 | -0.01 | -11.27 | -16.76 |
| Cd2 | -75.069 | -0.04 | -11.46 | -16.92 |
| Cd3 | -75.195 | +0.08 | -11.17 | -16.60 |
| Cd4 | -75.078 | -0.03 | -11.33 | -16.85 |
| Cl1 | -151.038 | -0.21 | +7.00 | +8.39 |
| Cl2 | -151.312 | +0.06 | +6.39 | +8.74 |
| Cl3 | -151.361 | +0.11 | +5.78 | +8.91 |
| Cl4 | -151.108 | -0.14 | +7.01 | +8.35 |
| Cl5 | -151.259 | +0.01 | +6.41 | +8.79 |
| Cl6 | -151.420 | +0.17 | +6.49 | +8.87 |
| Cl7 | -151.285 | +0.04 | +6.26 | +8.56 |
| Cl8 | -151.135 | -0.11 | +7.12 | +8.45 |
| Cl9 | -151.090 | -0.16 | +7.07 | +8.34 |
| Cl10 | -151.059 | -0.19 | +7.03 | +8.37 |
| Cl11 | -151.395 | +0.15 | +6.12 | +9.14 |
| Cl12 | -151.189 | -0.06 | +7.23 | +8.62 |
| Cl13 | -151.415 | +0.17 | +6.73 | +9.06 |
| Cl14 | -151.354 | +0.10 | +6.69 | +8.97 |
| Cl15 | -151.183 | -0.07 | +7.25 | +8.76 |
| Cl16 | -151.478 | +0.23 | +6.08 | +9.28 |
| Cl17 | -151.077 | -0.17 | +7.11 | +8.45 |
| Cl18 | -151.471 | +0.22 | +6.83 | +9.23 |
| Cl19 | -151.128 | -0.12 | +7.14 | +8.51 |
| Cl20 | -151.339 | +0.09 | +5.74 | +8.91 |
| Cl21 | -151.311 | +0.06 | +6.34 | +8.77 |
| Cl22 | -151.174 | -0.07 | +6.31 | +8.50 |
| Cl23 | -151.165 | -0.08 | +7.17 | +8.59 |
| Cl24 | -151.469 | +0.22 | +6.62 | +9.10 |
| Cl25 | -151.321 | +0.07 | +6.31 | +8.69 |
| Cl26 | -151.029 | -0.22 | +6.91 | +8.26 |
| Cl27 | -151.053 | -0.20 | +7.02 | +8.30 |
| Cl28 | -151.095 | -0.15 | +7.05 | +8.41 |
| Cl29 | -151.237 | -0.01 | +6.32 | +8.58 |
| Cl30 | -151.020 | -0.23 | +6.99 | +8.29 |
| Cl31 | -151.662 | +0.41 | +6.96 | +9.43 |
| Cl32 | -151.122 | -0.13 | +7.20 | +8.66 |
| Cl33 | -151.450 | +0.20 | +6.78 | +9.16 |
| Cl34 | -151.371 | +0.12 | +6.45 | +8.86 |
| Cl35 | -151.007 | -0.24 | +6.95 | +8.26 |
| Cl36 | -151.386 | +0.14 | +6.32 | +8.67 |

The Madelung potentials are Ewald sums over point charges at the other nuclei. A higher one binds electrons more tightly, but it leaves out the atom's own charge and the shapes of its neighbours, so it need not follow small shifts. Their energy, E = ½ Σ qV, is -3.97 eV per atom with the Bader charges and -6.63 with the nominal ones.

## Thermal expansion and heat capacity of polymorph S1112

The phonons here are calculated in the learned interatomic potential that was used for the structure search.

A harmonic crystal doesn't expand. A real one does because its frequencies change with strain, so that straining it can lower the phonons' free energy at the cost of some elastic energy. Two routes are taken. The first expands to first order about the static structure, which gives every direction. The second finds the least of the free energy over several volumes, which also gives the bulk modulus against temperature, but it keeps the static shape of the cell at each volume. Neither includes the change of frequency that the phonons' own amplitudes bring.

### Polymorph S1112

The structure (P1, 60 atoms) was taken from DFT and relaxed again in the learned potential, since phonons need a structure at rest in the forces that are used. Its volume went from 29.879 to 29.596 Å³ per atom, a change of −0.9%, and the furthest that an atom moved within the cell was 0.090 Å. The conventional cell is then a = 10.549, b = 10.608 and c = 17.519 Å, with α = 72.5°, β = 72.6° and γ = 89.8°.

The force constants come from moving each of the 60 atoms of the primitive cell by ±0.02 Å along three axes, in a supercell of 300 atoms whose shortest repeat is 23.0 Å. On a mesh of 8×8×4 wave vectors, which avoids Γ, the frequencies reach 9.19 THz and average 3.67 THz. The lowest is 0.16 THz, so none is imaginary.

The mesh's modes are spread as follows, per atom of the crystal. Each mode is divided among the elements by their shares of its kinetic energy.

| Frequency (THz) | All | Cl | Ca | Rb | Sr | Cd |
| --- | --- | --- | --- | --- | --- | --- |
| 0.00 to 0.31 | 0.0033 | 0.0014 | 0.0001 | 0.0013 | 0.0002 | 0.0003 |
| 0.31 to 0.61 | 0.0464 | 0.0190 | 0.0008 | 0.0223 | 0.0021 | 0.0022 |
| 0.61 to 0.92 | 0.1145 | 0.0429 | 0.0017 | 0.0601 | 0.0048 | 0.0049 |
| 0.92 to 1.22 | 0.1689 | 0.0589 | 0.0021 | 0.0944 | 0.0073 | 0.0063 |
| 1.22 to 1.53 | 0.1953 | 0.0685 | 0.0025 | 0.1056 | 0.0084 | 0.0103 |
| 1.53 to 1.84 | 0.1915 | 0.0787 | 0.0030 | 0.0851 | 0.0092 | 0.0156 |
| 1.84 to 2.14 | 0.1812 | 0.0905 | 0.0040 | 0.0563 | 0.0115 | 0.0189 |
| 2.14 to 2.45 | 0.1798 | 0.1039 | 0.0041 | 0.0411 | 0.0114 | 0.0194 |
| 2.45 to 2.76 | 0.1792 | 0.1115 | 0.0038 | 0.0323 | 0.0129 | 0.0185 |
| 2.76 to 3.06 | 0.1900 | 0.1248 | 0.0043 | 0.0291 | 0.0131 | 0.0185 |
| 3.06 to 3.37 | 0.1784 | 0.1252 | 0.0047 | 0.0235 | 0.0108 | 0.0142 |
| 3.37 to 3.67 | 0.1749 | 0.1256 | 0.0060 | 0.0201 | 0.0102 | 0.0130 |
| 3.67 to 3.98 | 0.1655 | 0.1262 | 0.0056 | 0.0134 | 0.0091 | 0.0113 |
| 3.98 to 4.29 | 0.1139 | 0.0852 | 0.0041 | 0.0074 | 0.0085 | 0.0087 |
| 4.29 to 4.59 | 0.0818 | 0.0580 | 0.0037 | 0.0041 | 0.0096 | 0.0064 |
| 4.59 to 4.90 | 0.0625 | 0.0363 | 0.0064 | 0.0012 | 0.0110 | 0.0076 |
| 4.90 to 5.21 | 0.0615 | 0.0391 | 0.0104 | 0.0007 | 0.0076 | 0.0037 |
| 5.21 to 5.51 | 0.0561 | 0.0330 | 0.0128 | 0.0004 | 0.0067 | 0.0031 |
| 5.51 to 5.82 | 0.0549 | 0.0332 | 0.0104 | 0.0003 | 0.0085 | 0.0026 |
| 5.82 to 6.12 | 0.0646 | 0.0378 | 0.0138 | 0.0002 | 0.0110 | 0.0018 |
| 6.12 to 6.43 | 0.0419 | 0.0330 | 0.0053 | 0.0001 | 0.0023 | 0.0012 |
| 6.43 to 6.74 | 0.0536 | 0.0420 | 0.0071 | 0.0001 | 0.0036 | 0.0010 |
| 6.74 to 7.04 | 0.0457 | 0.0351 | 0.0066 | 0.0001 | 0.0023 | 0.0017 |
| 7.04 to 7.35 | 0.0706 | 0.0541 | 0.0086 | 0.0001 | 0.0055 | 0.0023 |
| 7.35 to 7.65 | 0.0659 | 0.0500 | 0.0090 | 0.0001 | 0.0047 | 0.0020 |
| 7.65 to 7.96 | 0.0707 | 0.0510 | 0.0149 | 0.0001 | 0.0031 | 0.0016 |
| 7.96 to 8.27 | 0.0586 | 0.0418 | 0.0141 | 0.0001 | 0.0016 | 0.0010 |
| 8.27 to 8.57 | 0.0688 | 0.0506 | 0.0152 | 0.0002 | 0.0017 | 0.0011 |
| 8.57 to 8.88 | 0.0413 | 0.0298 | 0.0098 | 0.0002 | 0.0009 | 0.0006 |
| 8.88 to 9.19 | 0.0189 | 0.0129 | 0.0051 | 0.0001 | 0.0005 | 0.0003 |

#### Heat capacity and entropy

With x = hν/kT, a mode adds k·x²eˣ/(eˣ − 1)² to the heat capacity, k[x/(eˣ − 1) − ln(1 − e⁻ˣ)] to the entropy, and hν/2 + kT ln(1 − e⁻ˣ) to the free energy. These are averaged over the mesh, and given per atom. The mean square frequency is 18.53 THz², which corresponds to a Debye temperature of (h/k)·√(5⟨ν²⟩/3) = 267 K.

| T (K) | Free energy (meV) | Energy (meV) | Entropy (k) | Cv (k) | Cv (J/(g K)) |
| --- | --- | --- | --- | --- | --- |
| 0 | 22.77 | 22.77 | 0.0000 | 0.0000 | 0.0000 |
| 30 | 22.35 | 23.60 | 0.4825 | 0.8357 | 0.1278 |
| 40 | 21.82 | 24.47 | 0.7699 | 1.1699 | 0.1789 |
| 50 | 21.03 | 25.60 | 1.0621 | 1.4503 | 0.2218 |
| 75 | 17.98 | 29.32 | 1.7541 | 1.9573 | 0.2993 |
| 100 | 13.53 | 33.90 | 2.3641 | 2.2744 | 0.3478 |
| 125 | 7.85 | 39.03 | 2.8949 | 2.4763 | 0.3787 |
| 150 | 1.10 | 44.52 | 3.3589 | 2.6088 | 0.3989 |
| 200 | −15.10 | 56.13 | 4.1330 | 2.7618 | 0.4223 |
| 250 | −34.30 | 68.22 | 4.7587 | 2.8415 | 0.4345 |
| 300 | −55.96 | 80.57 | 5.2812 | 2.8875 | 0.4416 |
| 350 | −79.70 | 93.08 | 5.7286 | 2.9162 | 0.4459 |
| 400 | −105.24 | 105.68 | 6.1193 | 2.9353 | 0.4489 |
| 450 | −132.37 | 118.36 | 6.4659 | 2.9485 | 0.4509 |
| 500 | −160.91 | 131.09 | 6.7770 | 2.9581 | 0.4524 |
| 600 | −221.71 | 156.64 | 7.3176 | 2.9708 | 0.4543 |
| 700 | −286.79 | 182.27 | 7.7761 | 2.9784 | 0.4555 |
| 800 | −355.56 | 207.96 | 8.1742 | 2.9835 | 0.4562 |
| 900 | −427.54 | 233.69 | 8.5258 | 2.9869 | 0.4568 |
| 1000 | −502.39 | 259.44 | 8.8407 | 2.9894 | 0.4571 |

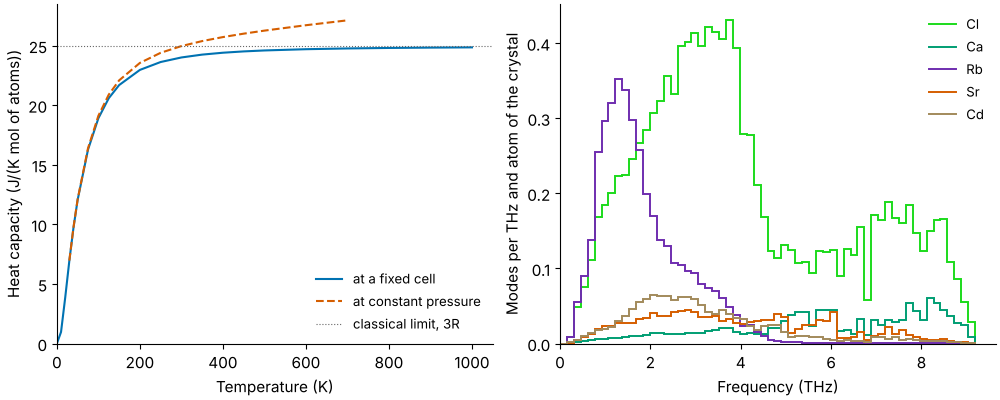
The lattice's heat capacity in S1112 (left), and the density of the phonons from which it comes, divided among the elements by their shares of each mode's kinetic energy (right). The curve at constant pressure ends before the strain from warming passes 1.7% in the mean or 3% in one direction.

#### Stiffness

The cell was strained by ±0.6% in each of the six Voigt directions, with shears as engineering strains, and its atoms were relaxed each time. x, y and z are the Cartesian axes in which the conventional cell's unit vectors are a = (1.000, 0.000, 0.000), b = (0.004, 1.000, 0.000), c = (0.299, 0.301, 0.906). Stresses are in GPa, and positive in tension.

| Strain | xx | yy | zz | yz | xz | xy | Energy (meV/atom) | Largest shift (Å) |
| --- | --- | --- | --- | --- | --- | --- | --- | --- |
| +xx | 0.260 | 0.127 | 0.120 | −0.007 | 0.000 | 0.000 | 0.145 | 0.058 |
| −xx | −0.267 | −0.135 | −0.127 | 0.006 | 0.000 | 0.000 | 0.147 | 0.059 |
| +yy | 0.131 | 0.253 | 0.123 | −0.008 | −0.002 | 0.008 | 0.142 | 0.067 |
| −yy | −0.131 | −0.263 | −0.130 | 0.008 | 0.002 | −0.007 | 0.145 | 0.066 |
| +zz | 0.122 | 0.125 | 0.256 | 0.000 | 0.002 | −0.004 | 0.143 | 0.044 |
| −zz | −0.125 | −0.128 | −0.265 | −0.001 | −0.003 | 0.004 | 0.146 | 0.042 |
| +yz | −0.007 | −0.007 | 0.001 | 0.059 | 0.000 | −0.002 | 0.033 | 0.039 |
| −yz | 0.006 | 0.008 | −0.001 | −0.060 | 0.000 | 0.003 | 0.033 | 0.037 |
| +xz | 0.001 | −0.002 | 0.003 | 0.000 | 0.051 | 0.002 | 0.028 | 0.021 |
| −xz | 0.000 | 0.002 | −0.002 | 0.000 | −0.051 | −0.002 | 0.028 | 0.020 |
| +xy | 0.001 | 0.008 | −0.005 | −0.002 | 0.002 | 0.055 | 0.031 | 0.025 |
| −xy | 0.000 | −0.007 | 0.003 | 0.003 | −0.003 | −0.054 | 0.030 | 0.046 |

Each column of the stiffness is the difference between two such stresses over 0.012. So C₁₁ = (0.260 − (−0.267))/0.012 = 43.9 GPa. Making the matrix symmetric and giving it the relaxed structure's symmetry changes no entry by more than 0.1 GPa.

| C (GPa) | xx | yy | zz | yz | xz | xy |
| --- | --- | --- | --- | --- | --- | --- |
| xx | 43.9 | 21.8 | 20.6 | −1.1 | 0.0 | 0.1 |
| yy | 21.8 | 43.0 | 21.0 | −1.3 | −0.3 | 1.3 |
| zz | 20.6 | 21.0 | 43.4 | 0.1 | 0.4 | −0.6 |
| yz | −1.1 | −1.3 | 0.1 | 9.9 | 0.0 | −0.4 |
| xz | 0.0 | −0.3 | 0.4 | 0.0 | 8.5 | 0.4 |
| xy | 0.1 | 1.3 | −0.6 | −0.4 | 0.4 | 9.1 |

Its least eigenvalue is 8.2 GPa, so it resists every strain. Its inverse is the compliance S, and one over the sum of S's upper left nine entries is the static bulk modulus under even pressure, 28.5 GPa.

#### Grüneisen parameters

The force constants were calculated again in each of the twelve strained cells. A mode with eigenvector e and angular frequency ω then has γᵢ = −⟨e|∂D/∂εᵢ|e⟩/(2ω²) = −∂ln ω/∂εᵢ, where D is the dynamical matrix, and its volume parameter is the mean of γ along x, y and z. The optical modes at Γ are these. Modes within 0.005 THz share their mean. No separate long-range electric term is added to the phonons, so the splitting of longitudinal from transverse optical modes is missing at Γ and rough near it.

| Mode | THz | Mostly | γ xx | γ yy | γ zz | γ volume |
| --- | --- | --- | --- | --- | --- | --- |
| 4 | 0.41 | Rb 58% | 14.78 | −4.80 | 11.65 | 7.21 |
| 5 | 0.49 | Cl 53% | 2.89 | −2.74 | 7.08 | 2.41 |
| 6 | 0.72 | Cl 48% | −2.38 | 1.01 | 0.75 | −0.21 |
| 7 | 0.74 | Rb 46% | −2.21 | −0.34 | 2.88 | 0.11 |
| 8 | 0.78 | Rb 52% | −4.98 | 3.76 | 4.06 | 0.95 |
| 9 | 0.84 | Rb 64% | 1.22 | 2.73 | 2.07 | 2.01 |
| 10 | 0.87 | Rb 57% | −0.90 | 2.11 | 1.88 | 1.03 |
| 11 | 0.89 | Rb 63% | −1.80 | 4.49 | 8.37 | 3.68 |
| 12 | 0.92 | Rb 54% | 1.06 | 3.71 | −0.68 | 1.36 |
| 13 | 0.96 | Rb 54% | 1.41 | 1.77 | 3.40 | 2.19 |
| 14 | 1.01 | Rb 62% | 2.55 | 0.05 | 1.87 | 1.49 |
| 15 | 1.02 | Cl 41% | 2.76 | −0.98 | 0.50 | 0.76 |
| 16 | 1.11 | Rb 59% | 0.04 | 3.49 | 1.52 | 1.68 |
| 17 | 1.13 | Cl 41% | 3.36 | −0.61 | 1.33 | 1.36 |
| 18 | 1.15 | Rb 60% | 1.86 | 2.99 | 1.71 | 2.19 |
| 19 | 1.18 | Rb 59% | 1.42 | 1.57 | 2.59 | 1.86 |
| 20 | 1.21 | Rb 58% | 2.12 | 0.16 | 2.34 | 1.54 |
| 21 | 1.23 | Rb 51% | 3.18 | 1.58 | −0.09 | 1.56 |
| 22 | 1.24 | Rb 55% | 1.21 | 1.24 | 2.34 | 1.59 |
| 23 | 1.29 | Rb 61% | 1.49 | 2.35 | 0.46 | 1.43 |
| 24 | 1.32 | Rb 67% | 2.60 | 2.87 | 1.11 | 2.19 |
| 25 | 1.37 | Rb 52% | 1.77 | 0.60 | 0.13 | 0.83 |
| 26 | 1.39 | Rb 51% | 1.26 | 1.17 | 1.25 | 1.23 |
| 27 | 1.42 | Rb 63% | 0.87 | 2.18 | 1.06 | 1.37 |
| 28 | 1.47 | Rb 54% | 1.59 | 1.96 | 1.74 | 1.76 |
| 29 | 1.48 | Rb 58% | 0.81 | 2.22 | 1.79 | 1.60 |
| 30 | 1.50 | Cl 42% | 2.49 | 1.16 | 0.91 | 1.52 |
| 31 | 1.54 | Rb 51% | 0.01 | 3.59 | 1.97 | 1.86 |
| 32 | 1.57 | Rb 53% | 2.12 | 1.20 | 1.38 | 1.57 |
| 33 | 1.58 | Rb 38% | 0.46 | 2.77 | 0.68 | 1.30 |
| 34 | 1.59 | Rb 45% | −0.14 | 0.65 | 1.89 | 0.80 |
| 35 | 1.62 | Rb 40% | 1.14 | 1.78 | 1.24 | 1.39 |
| 36 | 1.63 | Cl 30% | 0.15 | 3.80 | 0.32 | 1.42 |
| 37 | 1.66 | Rb 45% | 2.66 | 0.44 | 1.51 | 1.54 |
| 38 | 1.68 | Rb 38% | 0.78 | 2.70 | 1.14 | 1.54 |
| 39 | 1.72 | Rb 46% | 2.12 | 1.92 | 1.52 | 1.85 |
| 40 | 1.75 | Rb 46% | 1.27 | 1.31 | 2.22 | 1.60 |
| 41 | 1.78 | Cl 43% | 1.35 | 1.38 | 1.81 | 1.51 |
| 42 | 1.78 | Rb 56% | 0.92 | 2.62 | 1.18 | 1.57 |
| 43 | 1.81 | Cl 43% | 1.70 | 2.60 | 0.28 | 1.53 |
| 44 | 1.82 | Rb 57% | 1.62 | 2.10 | 1.84 | 1.85 |
| 45 | 1.86 | Rb 41% | 1.50 | 2.05 | 0.99 | 1.51 |
| 46 | 1.86 | Rb 50% | 2.87 | 0.54 | 1.97 | 1.79 |
| 47 | 1.88 | Cl 45% | 3.21 | 1.10 | 1.33 | 1.88 |
| 48 | 1.92 | Cl 43% | 1.65 | 1.11 | 1.67 | 1.48 |
| 49 | 1.94 | Rb 39% | 1.12 | 2.30 | 1.01 | 1.48 |
| 50 | 1.95 | Cl 42% | −0.72 | 2.37 | 1.97 | 1.21 |
| 51 | 2.00 | Cl 46% | 1.44 | 1.75 | 1.00 | 1.40 |
| 52 | 2.00 | Cl 35% | 1.44 | 1.75 | 1.00 | 1.40 |
| 53 | 2.01 | Cl 45% | 1.41 | 1.89 | 0.80 | 1.37 |
| 54 | 2.04 | Rb 42% | 1.45 | 2.10 | 0.94 | 1.50 |
| 55 | 2.08 | Cl 47% | 0.29 | 2.50 | 0.95 | 1.25 |
| 56 | 2.11 | Cl 51% | 1.80 | 0.58 | 1.94 | 1.44 |
| 57 | 2.14 | Cl 49% | 0.27 | 2.75 | 1.13 | 1.39 |
| 58 | 2.16 | Cl 41% | 1.46 | 1.21 | 1.91 | 1.53 |
| 59 | 2.18 | Cl 50% | 1.07 | 2.37 | 1.78 | 1.74 |
| 60 | 2.22 | Cl 58% | 3.21 | 1.74 | 0.47 | 1.81 |
| 61 | 2.26 | Cl 71% | 4.60 | 1.30 | 0.57 | 2.16 |
| 62 | 2.28 | Cl 60% | 2.36 | 1.59 | 1.14 | 1.69 |
| 63 | 2.30 | Cl 53% | 2.14 | 1.62 | 1.24 | 1.67 |
| 64 | 2.32 | Cl 71% | 0.47 | 1.75 | 2.27 | 1.50 |
| 65 | 2.35 | Cl 71% | 1.46 | 3.19 | 1.17 | 1.94 |
| 66 | 2.40 | Cl 74% | 1.67 | 2.06 | 1.93 | 1.89 |
| 67 | 2.42 | Cl 59% | 0.55 | 2.30 | 1.68 | 1.51 |
| 68 | 2.45 | Cl 61% | 1.86 | 2.14 | 1.99 | 2.00 |
| 69 | 2.47 | Cl 67% | 1.51 | 2.75 | 0.63 | 1.63 |
| 70 | 2.53 | Cl 57% | 1.53 | 1.83 | 1.00 | 1.45 |
| 71 | 2.56 | Cl 75% | 1.66 | 1.43 | 2.31 | 1.80 |
| 72 | 2.58 | Cl 69% | 0.88 | 3.65 | 1.13 | 1.89 |
| 73 | 2.61 | Cl 71% | 3.14 | 1.71 | 0.55 | 1.80 |
| 74 | 2.65 | Cl 76% | 2.22 | 2.12 | 1.41 | 1.92 |
| 75 | 2.68 | Cl 80% | 1.58 | 0.89 | 2.42 | 1.63 |
| 76 | 2.71 | Cl 77% | 1.35 | 1.18 | 2.32 | 1.62 |
| 77 | 2.72 | Cl 76% | 1.88 | 2.72 | 1.03 | 1.88 |
| 78 | 2.76 | Cl 68% | 1.53 | 2.09 | 1.11 | 1.58 |
| 79 | 2.78 | Cl 65% | 1.15 | 2.22 | 1.75 | 1.71 |
| 80 | 2.82 | Cl 73% | 2.72 | 1.42 | 0.68 | 1.61 |
| 81 | 2.84 | Cl 78% | 1.15 | 1.54 | 2.52 | 1.74 |
| 82 | 2.85 | Cl 62% | 1.22 | 2.57 | 1.79 | 1.86 |
| 83 | 2.89 | Cl 73% | 1.79 | 1.31 | 1.21 | 1.44 |
| 84 | 2.91 | Cl 73% | 1.01 | 2.65 | 2.05 | 1.90 |
| 85 | 2.95 | Cl 80% | 1.72 | 1.84 | 2.22 | 1.92 |
| 86 | 2.99 | Cl 74% | 1.72 | 2.48 | 1.18 | 1.79 |
| 87 | 3.00 | Cl 65% | 1.48 | 2.19 | 1.46 | 1.71 |
| 88 | 3.03 | Cl 74% | 1.72 | 2.38 | 1.19 | 1.77 |
| 89 | 3.04 | Cl 60% | 2.03 | 1.48 | 1.88 | 1.80 |
| 90 | 3.08 | Cl 74% | 2.65 | 1.37 | 1.24 | 1.76 |
| 91 | 3.10 | Cl 75% | 1.34 | 1.88 | 1.75 | 1.66 |
| 92 | 3.14 | Cl 74% | 1.27 | 2.38 | 1.72 | 1.79 |
| 93 | 3.15 | Cl 82% | 1.80 | 2.39 | 2.12 | 2.10 |
| 94 | 3.21 | Cl 77% | 1.67 | 2.46 | 1.33 | 1.82 |
| 95 | 3.23 | Cl 79% | 1.58 | 2.53 | 1.88 | 2.00 |
| 96 | 3.24 | Cl 74% | 1.75 | 1.86 | 1.79 | 1.80 |
| 97 | 3.27 | Cl 74% | 1.71 | 2.78 | 1.83 | 2.11 |
| 98 | 3.29 | Cl 76% | 1.93 | 1.88 | 2.15 | 1.99 |
| 99 | 3.33 | Cl 72% | 1.82 | 2.05 | 2.18 | 2.02 |
| 100 | 3.36 | Cl 70% | 2.11 | 2.05 | 1.75 | 1.97 |
| 101 | 3.40 | Cl 76% | 2.07 | 2.21 | 1.67 | 1.98 |
| 102 | 3.43 | Cl 82% | 2.24 | 2.09 | 1.57 | 1.96 |
| 103 | 3.46 | Cl 77% | 2.48 | 2.21 | 1.28 | 1.99 |
| 104 | 3.48 | Cl 68% | 1.99 | 1.26 | 1.92 | 1.72 |
| 105 | 3.52 | Cl 74% | 2.09 | 2.17 | 1.52 | 1.93 |
| 106 | 3.57 | Cl 77% | 1.87 | 2.24 | 1.77 | 1.96 |
| 107 | 3.59 | Cl 72% | 1.04 | 2.06 | 1.93 | 1.68 |
| 108 | 3.60 | Cl 66% | 1.57 | 2.43 | 1.22 | 1.74 |
| 109 | 3.64 | Cl 78% | 2.26 | 1.99 | 1.38 | 1.88 |
| 110 | 3.66 | Cl 80% | 1.90 | 1.36 | 1.72 | 1.66 |
| 111 | 3.69 | Cl 76% | 1.04 | 2.48 | 1.35 | 1.62 |
| 112 | 3.73 | Cl 76% | 1.68 | 2.15 | 1.15 | 1.66 |
| 113 | 3.76 | Cl 72% | 1.30 | 2.84 | 1.44 | 1.86 |
| 114 | 3.78 | Cl 80% | 1.68 | 2.08 | 1.53 | 1.76 |
| 115 | 3.79 | Cl 83% | 2.14 | 1.85 | 1.61 | 1.87 |
| 116 | 3.83 | Cl 82% | 1.07 | 2.13 | 1.96 | 1.72 |
| 117 | 3.91 | Cl 86% | 1.62 | 1.74 | 1.64 | 1.66 |
| 118 | 3.93 | Cl 82% | 2.20 | 0.82 | 1.84 | 1.62 |
| 119 | 3.97 | Cl 75% | 1.38 | 2.83 | 1.32 | 1.84 |
| 120 | 4.00 | Cl 82% | 1.55 | 1.79 | 1.55 | 1.63 |
| 121 | 4.05 | Cl 75% | 1.34 | 2.04 | 1.48 | 1.62 |
| 122 | 4.10 | Cl 68% | 0.83 | 1.56 | 1.52 | 1.30 |
| 123 | 4.16 | Cl 83% | 1.50 | 1.82 | 1.63 | 1.65 |
| 124 | 4.21 | Cl 78% | 2.46 | 1.88 | 1.14 | 1.83 |
| 125 | 4.25 | Cl 84% | 2.05 | 2.31 | 1.36 | 1.91 |
| 126 | 4.31 | Cl 89% | 1.96 | 1.47 | 1.42 | 1.62 |
| 127 | 4.39 | Cl 80% | 1.74 | 1.55 | 2.22 | 1.84 |
| 128 | 4.52 | Cl 75% | 1.61 | 0.61 | 2.81 | 1.67 |
| 129 | 4.55 | Cl 69% | 1.46 | 1.40 | 2.09 | 1.65 |
| 130 | 4.68 | Cl 66% | 0.48 | 2.14 | 2.89 | 1.83 |
| 131 | 4.74 | Sr 36% | 0.30 | 3.00 | 0.54 | 1.28 |
| 132 | 4.86 | Cl 69% | 0.78 | 3.17 | 2.74 | 2.23 |
| 133 | 4.90 | Sr 40% | 2.47 | 1.09 | 0.37 | 1.31 |
| 134 | 4.95 | Sr 42% | 0.51 | 2.85 | 0.93 | 1.43 |
| 135 | 5.16 | Cl 87% | 2.64 | 0.97 | 2.97 | 2.19 |
| 136 | 5.24 | Cl 43% | 3.29 | 0.08 | 0.49 | 1.29 |
| 137 | 5.40 | Cl 66% | 1.28 | 0.89 | 2.30 | 1.49 |
| 138 | 5.51 | Cl 70% | 2.20 | 1.37 | 2.35 | 1.97 |
| 139 | 5.53 | Cl 42% | 3.67 | −0.33 | 1.00 | 1.45 |
| 140 | 5.63 | Sr 36% | 3.21 | 0.45 | 0.21 | 1.29 |
| 141 | 5.68 | Cl 89% | 1.86 | 1.97 | 2.43 | 2.09 |
| 142 | 5.78 | Cl 34% | 2.82 | 0.48 | 0.52 | 1.27 |
| 143 | 5.83 | Cl 61% | 1.13 | 0.63 | 2.72 | 1.49 |
| 144 | 5.90 | Cl 41% | 0.78 | 1.34 | 1.19 | 1.10 |
| 145 | 5.96 | Cl 90% | 2.67 | 1.52 | 1.86 | 2.02 |
| 146 | 6.03 | Cl 48% | 0.84 | 1.80 | 1.34 | 1.33 |
| 147 | 6.08 | Cl 41% | 2.14 | 0.99 | 0.10 | 1.08 |
| 148 | 6.10 | Sr 37% | 1.11 | 1.84 | 0.12 | 1.02 |
| 149 | 6.33 | Cl 87% | 1.11 | 1.50 | 2.72 | 1.78 |
| 150 | 6.41 | Cl 93% | 0.47 | 4.79 | 1.92 | 2.39 |
| 151 | 6.50 | Cl 80% | 1.24 | 1.24 | 2.73 | 1.74 |
| 152 | 6.56 | Cl 93% | 1.25 | 1.59 | 2.23 | 1.69 |
| 153 | 6.72 | Cl 63% | 4.69 | 0.41 | 1.33 | 2.14 |
| 154 | 6.82 | Cl 89% | 1.26 | 1.37 | 2.42 | 1.68 |
| 155 | 6.91 | Cl 87% | 1.19 | 1.45 | 1.89 | 1.51 |
| 156 | 6.99 | Ca 83% | 0.81 | 2.80 | 0.25 | 1.29 |
| 157 | 7.07 | Cl 83% | 1.76 | 1.11 | 0.94 | 1.27 |
| 158 | 7.22 | Cl 84% | −0.03 | 3.79 | 1.19 | 1.65 |
| 159 | 7.30 | Cl 85% | 0.86 | 1.56 | 2.39 | 1.60 |
| 160 | 7.44 | Cl 82% | 3.51 | 1.10 | 0.71 | 1.77 |
| 161 | 7.45 | Cl 83% | 1.60 | 0.67 | 2.05 | 1.44 |
| 162 | 7.52 | Cl 72% | 4.36 | 1.47 | 0.97 | 2.26 |
| 163 | 7.54 | Cl 81% | 1.85 | 1.18 | 1.49 | 1.51 |
| 164 | 7.56 | Cl 89% | 1.42 | 1.02 | 1.54 | 1.32 |
| 165 | 7.64 | Cl 65% | 4.67 | −0.34 | 2.08 | 2.14 |
| 166 | 7.66 | Cl 86% | 1.63 | 1.19 | 1.10 | 1.31 |
| 167 | 7.70 | Cl 56% | 3.00 | 1.30 | 0.08 | 1.46 |
| 168 | 7.72 | Cl 85% | 1.08 | 1.40 | 1.52 | 1.33 |
| 169 | 7.82 | Cl 85% | 1.01 | 1.85 | 1.85 | 1.57 |
| 170 | 7.90 | Cl 80% | 1.08 | 1.23 | 1.65 | 1.32 |
| 171 | 7.97 | Cl 70% | 0.80 | 1.45 | 2.49 | 1.58 |
| 172 | 8.01 | Cl 62% | 1.71 | 2.51 | 0.79 | 1.67 |
| 173 | 8.15 | Cl 86% | 1.33 | 1.16 | 1.41 | 1.30 |
| 174 | 8.20 | Cl 71% | 1.19 | 1.56 | 1.08 | 1.28 |
| 175 | 8.22 | Cl 69% | 1.11 | 1.45 | 1.17 | 1.24 |
| 176 | 8.25 | Cl 51% | 1.44 | 2.35 | 0.19 | 1.33 |
| 177 | 8.38 | Cl 62% | 1.30 | 0.02 | 2.40 | 1.24 |
| 178 | 8.43 | Cl 60% | 0.62 | 0.61 | 2.93 | 1.38 |
| 179 | 8.50 | Cl 90% | 0.91 | 1.37 | 1.74 | 1.34 |
| 180 | 8.69 | Cl 92% | 0.95 | 1.20 | 2.08 | 1.41 |

Over the whole mesh, with the branches numbered by frequency at each wave vector:

| Branch | Range (THz) | Mean γ | Its standard deviation | Heat capacity at 300 K (k) | Mostly |
| --- | --- | --- | --- | --- | --- |
| 1 | 0.16 to 0.49 | 4.96 | 4.03 | 1.000 | Rb 49% |
| 2 | 0.20 to 0.62 | 0.22 | 1.75 | 0.999 | Rb 47% |
| 3 | 0.33 to 0.68 | 0.54 | 1.90 | 0.999 | Rb 48% |
| 4 | 0.42 to 0.73 | 0.32 | 1.13 | 0.999 | Rb 49% |
| 5 | 0.51 to 0.79 | 0.35 | 0.75 | 0.999 | Rb 50% |
| 6 | 0.65 to 0.81 | 0.62 | 0.70 | 0.999 | Rb 51% |
| 7 | 0.71 to 0.87 | 0.88 | 0.60 | 0.999 | Rb 53% |
| 8 | 0.76 to 0.89 | 1.15 | 0.54 | 0.999 | Rb 54% |
| 9 | 0.83 to 0.93 | 1.18 | 0.65 | 0.998 | Rb 56% |
| 10 | 0.85 to 0.95 | 1.04 | 0.66 | 0.998 | Rb 55% |
| 11 | 0.88 to 0.98 | 1.23 | 0.50 | 0.998 | Rb 56% |
| 12 | 0.91 to 1.01 | 1.25 | 0.48 | 0.998 | Rb 56% |
| 13 | 0.95 to 1.03 | 1.31 | 0.46 | 0.998 | Rb 56% |
| 14 | 0.99 to 1.07 | 1.38 | 0.54 | 0.998 | Rb 57% |
| 15 | 1.00 to 1.11 | 1.29 | 0.35 | 0.998 | Rb 55% |
| 16 | 1.07 to 1.14 | 1.41 | 0.36 | 0.997 | Rb 55% |
| 17 | 1.10 to 1.17 | 1.59 | 0.39 | 0.997 | Rb 57% |
| 18 | 1.12 to 1.19 | 1.48 | 0.31 | 0.997 | Rb 55% |
| 19 | 1.15 to 1.22 | 1.50 | 0.34 | 0.997 | Rb 56% |
| 20 | 1.19 to 1.24 | 1.52 | 0.33 | 0.997 | Rb 56% |
| 21 | 1.21 to 1.27 | 1.46 | 0.25 | 0.997 | Rb 55% |
| 22 | 1.23 to 1.29 | 1.48 | 0.22 | 0.997 | Rb 56% |
| 23 | 1.26 to 1.32 | 1.53 | 0.27 | 0.996 | Rb 55% |
| 24 | 1.29 to 1.35 | 1.56 | 0.25 | 0.996 | Rb 56% |
| 25 | 1.31 to 1.37 | 1.43 | 0.24 | 0.996 | Rb 54% |
| 26 | 1.35 to 1.40 | 1.45 | 0.24 | 0.996 | Rb 54% |
| 27 | 1.37 to 1.42 | 1.51 | 0.23 | 0.996 | Rb 55% |
| 28 | 1.39 to 1.47 | 1.50 | 0.20 | 0.996 | Rb 53% |
| 29 | 1.42 to 1.48 | 1.51 | 0.17 | 0.996 | Rb 53% |
| 30 | 1.44 to 1.50 | 1.57 | 0.19 | 0.995 | Rb 52% |
| 31 | 1.48 to 1.53 | 1.61 | 0.21 | 0.995 | Rb 52% |
| 32 | 1.51 to 1.56 | 1.65 | 0.20 | 0.995 | Rb 52% |
| 33 | 1.53 to 1.58 | 1.63 | 0.19 | 0.995 | Rb 50% |
| 34 | 1.54 to 1.61 | 1.60 | 0.17 | 0.995 | Rb 48% |
| 35 | 1.57 to 1.63 | 1.65 | 0.18 | 0.995 | Rb 48% |
| 36 | 1.59 to 1.66 | 1.69 | 0.18 | 0.994 | Rb 47% |
| 37 | 1.63 to 1.68 | 1.70 | 0.17 | 0.994 | Rb 46% |
| 38 | 1.65 to 1.71 | 1.75 | 0.23 | 0.994 | Rb 43% |
| 39 | 1.68 to 1.74 | 1.80 | 0.20 | 0.994 | Cl 44% |
| 40 | 1.69 to 1.77 | 1.83 | 0.18 | 0.994 | Cl 43% |
| 41 | 1.72 to 1.81 | 1.87 | 0.23 | 0.993 | Cl 44% |
| 42 | 1.76 to 1.82 | 1.86 | 0.21 | 0.993 | Cl 44% |
| 43 | 1.78 to 1.87 | 1.84 | 0.19 | 0.993 | Cl 44% |
| 44 | 1.80 to 1.89 | 1.83 | 0.21 | 0.993 | Cl 46% |
| 45 | 1.84 to 1.93 | 1.87 | 0.24 | 0.993 | Cl 47% |
| 46 | 1.86 to 1.96 | 1.84 | 0.23 | 0.992 | Cl 49% |
| 47 | 1.87 to 2.00 | 1.84 | 0.22 | 0.992 | Cl 50% |
| 48 | 1.90 to 2.04 | 1.80 | 0.26 | 0.992 | Cl 50% |
| 49 | 1.92 to 2.06 | 1.79 | 0.24 | 0.992 | Cl 49% |
| 50 | 1.95 to 2.09 | 1.78 | 0.27 | 0.991 | Cl 50% |
| 51 | 1.98 to 2.12 | 1.76 | 0.27 | 0.991 | Cl 51% |
| 52 | 1.99 to 2.14 | 1.75 | 0.26 | 0.991 | Cl 52% |
| 53 | 2.02 to 2.18 | 1.78 | 0.25 | 0.991 | Cl 53% |
| 54 | 2.04 to 2.21 | 1.78 | 0.22 | 0.990 | Cl 53% |
| 55 | 2.07 to 2.23 | 1.81 | 0.22 | 0.990 | Cl 54% |
| 56 | 2.09 to 2.28 | 1.79 | 0.23 | 0.990 | Cl 54% |
| 57 | 2.12 to 2.29 | 1.81 | 0.23 | 0.990 | Cl 54% |
| 58 | 2.15 to 2.32 | 1.84 | 0.22 | 0.989 | Cl 55% |
| 59 | 2.18 to 2.36 | 1.84 | 0.22 | 0.989 | Cl 57% |
| 60 | 2.20 to 2.40 | 1.89 | 0.19 | 0.989 | Cl 57% |
| 61 | 2.24 to 2.42 | 1.85 | 0.19 | 0.988 | Cl 57% |
| 62 | 2.27 to 2.45 | 1.87 | 0.17 | 0.988 | Cl 59% |
| 63 | 2.30 to 2.48 | 1.84 | 0.16 | 0.988 | Cl 59% |
| 64 | 2.32 to 2.52 | 1.84 | 0.16 | 0.988 | Cl 59% |
| 65 | 2.36 to 2.54 | 1.80 | 0.17 | 0.987 | Cl 59% |
| 66 | 2.38 to 2.56 | 1.82 | 0.17 | 0.987 | Cl 60% |
| 67 | 2.42 to 2.59 | 1.78 | 0.18 | 0.987 | Cl 60% |
| 68 | 2.45 to 2.62 | 1.72 | 0.15 | 0.986 | Cl 60% |
| 69 | 2.47 to 2.64 | 1.70 | 0.17 | 0.986 | Cl 61% |
| 70 | 2.51 to 2.69 | 1.72 | 0.18 | 0.986 | Cl 61% |
| 71 | 2.54 to 2.70 | 1.73 | 0.16 | 0.986 | Cl 62% |
| 72 | 2.56 to 2.72 | 1.76 | 0.14 | 0.985 | Cl 63% |
| 73 | 2.60 to 2.74 | 1.73 | 0.15 | 0.985 | Cl 63% |
| 74 | 2.64 to 2.77 | 1.75 | 0.15 | 0.985 | Cl 64% |
| 75 | 2.67 to 2.80 | 1.74 | 0.15 | 0.984 | Cl 65% |
| 76 | 2.70 to 2.83 | 1.74 | 0.16 | 0.984 | Cl 65% |
| 77 | 2.73 to 2.85 | 1.75 | 0.14 | 0.984 | Cl 64% |
| 78 | 2.74 to 2.87 | 1.72 | 0.14 | 0.983 | Cl 65% |
| 79 | 2.78 to 2.91 | 1.73 | 0.15 | 0.983 | Cl 65% |
| 80 | 2.81 to 2.94 | 1.76 | 0.12 | 0.983 | Cl 66% |
| 81 | 2.83 to 2.95 | 1.76 | 0.14 | 0.982 | Cl 66% |
| 82 | 2.85 to 2.98 | 1.83 | 0.13 | 0.982 | Cl 66% |
| 83 | 2.89 to 3.00 | 1.83 | 0.14 | 0.982 | Cl 67% |
| 84 | 2.90 to 3.03 | 1.82 | 0.12 | 0.981 | Cl 67% |
| 85 | 2.94 to 3.05 | 1.80 | 0.12 | 0.981 | Cl 66% |
| 86 | 2.96 to 3.08 | 1.81 | 0.12 | 0.981 | Cl 66% |
| 87 | 2.99 to 3.10 | 1.78 | 0.13 | 0.980 | Cl 68% |
| 88 | 3.01 to 3.13 | 1.79 | 0.10 | 0.980 | Cl 68% |
| 89 | 3.04 to 3.16 | 1.77 | 0.13 | 0.980 | Cl 67% |
| 90 | 3.07 to 3.21 | 1.82 | 0.11 | 0.979 | Cl 68% |
| 91 | 3.10 to 3.24 | 1.79 | 0.12 | 0.979 | Cl 68% |
| 92 | 3.13 to 3.26 | 1.79 | 0.10 | 0.979 | Cl 71% |
| 93 | 3.16 to 3.28 | 1.81 | 0.12 | 0.978 | Cl 71% |
| 94 | 3.18 to 3.31 | 1.81 | 0.12 | 0.978 | Cl 71% |
| 95 | 3.21 to 3.33 | 1.85 | 0.13 | 0.977 | Cl 73% |
| 96 | 3.24 to 3.35 | 1.80 | 0.14 | 0.977 | Cl 72% |
| 97 | 3.26 to 3.38 | 1.82 | 0.14 | 0.977 | Cl 73% |
| 98 | 3.30 to 3.41 | 1.82 | 0.17 | 0.976 | Cl 72% |
| 99 | 3.32 to 3.43 | 1.79 | 0.14 | 0.976 | Cl 72% |
| 100 | 3.37 to 3.48 | 1.78 | 0.13 | 0.975 | Cl 72% |
| 101 | 3.40 to 3.49 | 1.79 | 0.14 | 0.975 | Cl 73% |
| 102 | 3.43 to 3.52 | 1.82 | 0.12 | 0.975 | Cl 71% |
| 103 | 3.46 to 3.54 | 1.80 | 0.13 | 0.974 | Cl 72% |
| 104 | 3.49 to 3.58 | 1.82 | 0.11 | 0.974 | Cl 71% |
| 105 | 3.52 to 3.61 | 1.80 | 0.12 | 0.973 | Cl 70% |
| 106 | 3.55 to 3.63 | 1.78 | 0.10 | 0.973 | Cl 72% |
| 107 | 3.57 to 3.66 | 1.75 | 0.10 | 0.972 | Cl 73% |
| 108 | 3.60 to 3.70 | 1.74 | 0.09 | 0.972 | Cl 73% |
| 109 | 3.64 to 3.72 | 1.70 | 0.10 | 0.972 | Cl 75% |
| 110 | 3.67 to 3.76 | 1.65 | 0.09 | 0.971 | Cl 74% |
| 111 | 3.69 to 3.79 | 1.64 | 0.09 | 0.971 | Cl 76% |
| 112 | 3.73 to 3.81 | 1.64 | 0.08 | 0.970 | Cl 75% |
| 113 | 3.76 to 3.84 | 1.60 | 0.09 | 0.970 | Cl 76% |
| 114 | 3.78 to 3.88 | 1.60 | 0.10 | 0.969 | Cl 76% |
| 115 | 3.80 to 3.91 | 1.59 | 0.09 | 0.969 | Cl 77% |
| 116 | 3.84 to 3.94 | 1.54 | 0.08 | 0.968 | Cl 77% |
| 117 | 3.89 to 3.97 | 1.58 | 0.09 | 0.968 | Cl 78% |
| 118 | 3.91 to 4.02 | 1.59 | 0.10 | 0.967 | Cl 77% |
| 119 | 3.96 to 4.08 | 1.58 | 0.11 | 0.967 | Cl 76% |
| 120 | 3.99 to 4.10 | 1.52 | 0.09 | 0.966 | Cl 75% |
| 121 | 4.01 to 4.14 | 1.49 | 0.08 | 0.965 | Cl 75% |
| 122 | 4.07 to 4.18 | 1.50 | 0.10 | 0.964 | Cl 73% |
| 123 | 4.15 to 4.22 | 1.58 | 0.09 | 0.964 | Cl 75% |
| 124 | 4.18 to 4.26 | 1.60 | 0.13 | 0.963 | Cl 74% |
| 125 | 4.23 to 4.31 | 1.67 | 0.14 | 0.962 | Cl 77% |
| 126 | 4.28 to 4.36 | 1.61 | 0.10 | 0.961 | Cl 74% |
| 127 | 4.31 to 4.39 | 1.65 | 0.14 | 0.961 | Cl 75% |
| 128 | 4.38 to 4.51 | 1.56 | 0.14 | 0.959 | Cl 70% |
| 129 | 4.44 to 4.57 | 1.54 | 0.12 | 0.958 | Cl 69% |
| 130 | 4.48 to 4.71 | 1.46 | 0.12 | 0.957 | Cl 63% |
| 131 | 4.55 to 4.76 | 1.45 | 0.26 | 0.955 | Cl 62% |
| 132 | 4.61 to 4.87 | 1.42 | 0.25 | 0.954 | Cl 56% |
| 133 | 4.69 to 4.90 | 1.47 | 0.20 | 0.952 | Cl 55% |
| 134 | 4.78 to 5.03 | 1.55 | 0.37 | 0.950 | Cl 60% |
| 135 | 4.82 to 5.18 | 1.61 | 0.27 | 0.949 | Cl 65% |
| 136 | 4.90 to 5.29 | 1.57 | 0.25 | 0.947 | Cl 64% |
| 137 | 4.98 to 5.40 | 1.47 | 0.24 | 0.945 | Cl 62% |
| 138 | 5.02 to 5.49 | 1.41 | 0.23 | 0.943 | Cl 61% |
| 139 | 5.10 to 5.53 | 1.33 | 0.22 | 0.942 | Cl 59% |
| 140 | 5.16 to 5.64 | 1.30 | 0.24 | 0.940 | Cl 58% |
| 141 | 5.18 to 5.71 | 1.63 | 0.38 | 0.938 | Cl 64% |
| 142 | 5.24 to 5.83 | 1.39 | 0.26 | 0.936 | Cl 57% |
| 143 | 5.34 to 5.90 | 1.50 | 0.35 | 0.934 | Cl 60% |
| 144 | 5.47 to 5.94 | 1.66 | 0.38 | 0.932 | Cl 62% |
| 145 | 5.71 to 5.99 | 1.65 | 0.30 | 0.930 | Cl 60% |
| 146 | 5.80 to 6.06 | 1.67 | 0.23 | 0.928 | Cl 61% |
| 147 | 5.89 to 6.13 | 1.56 | 0.27 | 0.926 | Cl 56% |
| 148 | 5.97 to 6.28 | 1.62 | 0.24 | 0.925 | Cl 61% |
| 149 | 6.09 to 6.35 | 2.09 | 0.31 | 0.921 | Cl 79% |
| 150 | 6.18 to 6.43 | 2.22 | 0.18 | 0.919 | Cl 81% |
| 151 | 6.34 to 6.53 | 2.01 | 0.24 | 0.916 | Cl 81% |
| 152 | 6.51 to 6.62 | 1.81 | 0.12 | 0.913 | Cl 81% |
| 153 | 6.59 to 6.73 | 1.77 | 0.18 | 0.910 | Cl 75% |
| 154 | 6.66 to 6.91 | 1.80 | 0.26 | 0.908 | Cl 70% |
| 155 | 6.82 to 6.99 | 1.68 | 0.10 | 0.904 | Cl 81% |
| 156 | 6.90 to 7.10 | 1.67 | 0.14 | 0.903 | Cl 77% |
| 157 | 6.99 to 7.18 | 1.66 | 0.17 | 0.900 | Cl 78% |
| 158 | 7.05 to 7.23 | 1.67 | 0.15 | 0.898 | Cl 78% |
| 159 | 7.13 to 7.32 | 1.62 | 0.14 | 0.896 | Cl 75% |
| 160 | 7.20 to 7.44 | 1.63 | 0.15 | 0.894 | Cl 77% |
| 161 | 7.22 to 7.48 | 1.64 | 0.16 | 0.892 | Cl 76% |
| 162 | 7.25 to 7.51 | 1.73 | 0.18 | 0.891 | Cl 75% |
| 163 | 7.42 to 7.54 | 1.68 | 0.12 | 0.889 | Cl 77% |
| 164 | 7.51 to 7.62 | 1.47 | 0.17 | 0.887 | Cl 76% |
| 165 | 7.58 to 7.74 | 1.65 | 0.25 | 0.884 | Cl 72% |
| 166 | 7.64 to 7.81 | 1.51 | 0.13 | 0.882 | Cl 72% |
| 167 | 7.68 to 7.86 | 1.49 | 0.11 | 0.880 | Cl 72% |
| 168 | 7.74 to 7.90 | 1.50 | 0.11 | 0.879 | Cl 70% |
| 169 | 7.81 to 8.02 | 1.34 | 0.07 | 0.876 | Cl 74% |
| 170 | 7.88 to 8.22 | 1.27 | 0.05 | 0.873 | Cl 81% |
| 171 | 7.95 to 8.34 | 1.40 | 0.10 | 0.869 | Cl 69% |
| 172 | 8.03 to 8.47 | 1.37 | 0.09 | 0.867 | Cl 67% |
| 173 | 8.10 to 8.53 | 1.32 | 0.03 | 0.865 | Cl 74% |
| 174 | 8.18 to 8.60 | 1.31 | 0.03 | 0.863 | Cl 72% |
| 175 | 8.22 to 8.64 | 1.30 | 0.05 | 0.862 | Cl 72% |
| 176 | 8.25 to 8.69 | 1.30 | 0.05 | 0.860 | Cl 74% |
| 177 | 8.34 to 8.82 | 1.36 | 0.10 | 0.857 | Cl 73% |
| 178 | 8.42 to 8.95 | 1.26 | 0.07 | 0.853 | Cl 67% |
| 179 | 8.51 to 9.00 | 1.27 | 0.13 | 0.851 | Cl 68% |
| 180 | 8.71 to 9.19 | 1.38 | 0.09 | 0.845 | Cl 77% |

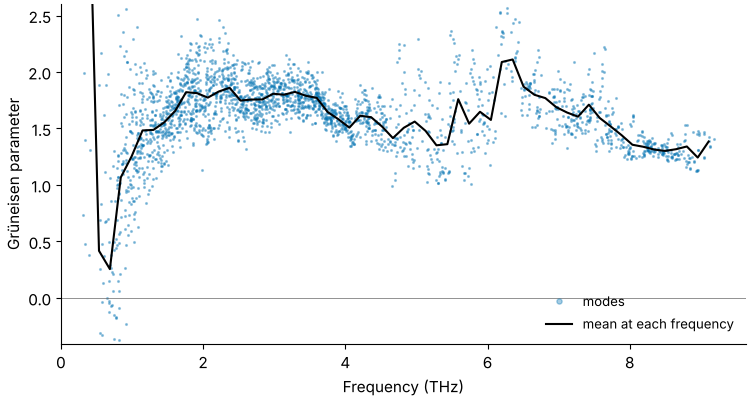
The volume Grüneisen parameters of 2,500 modes of S1112 picked at random from the mesh, of which 26 lie outside the plot. A positive one softens as the crystal swells. Modes with a negative one hold 1.2% of the heat capacity at 300 K.

#### Expansion to first order

Warming at a fixed cell builds up a thermal pressure, positive in compression, whose slope with temperature is Σ c·γᵢ/V over the modes, where c is a mode's heat capacity. Letting the cell yield turns that into α = S·Σ c·γ/V. At 300 K, Cv = 2.8875 k per atom and V = 29.596 Å³ per atom, so Cv/V = 1.3470 MPa/K.

| Direction | γ, weighted by heat capacity | Thermal pressure's slope (MPa/K) | α (10⁻⁶/K) |
| --- | --- | --- | --- |
| xx | 1.551 | 2.089 | 20.47 |
| yy | 1.615 | 2.176 | 26.63 |
| zz | 1.699 | 2.289 | 29.55 |
| yz | −0.051 | −0.068 | −2.78 |
| xz | 0.125 | 0.169 | 20.62 |
| xy | −0.174 | −0.234 | −28.45 |

The first three add up to a volume coefficient of 76.6×10⁻⁶/K, and the shears are engineering strains. The tensor's principal values are 6.6, 27.2, 42.9×10⁻⁶/K. Zero-point motion alone swells the static cell by 0.70% in volume. The heat capacity at constant pressure adds T·V·α·C·α, which is 0.1149 k per atom at 300 K.

| T (K) | γ = αBV/Cv | α along a (10⁻⁶/K) | along b | along c | α volume | Volume over the static one (%) | Cp (J/(K mol of atoms)) |
| --- | --- | --- | --- | --- | --- | --- | --- |
| 30 | 1.567 | 2.78 | 3.73 | 13.41 | 21.42 | 0.719 | 6.960 |
| 40 | 1.602 | 5.14 | 8.40 | 16.36 | 30.67 | 0.745 | 9.753 |
| 50 | 1.618 | 7.35 | 12.11 | 18.73 | 38.40 | 0.780 | 12.106 |
| 75 | 1.629 | 11.74 | 18.04 | 22.95 | 52.17 | 0.894 | 16.392 |
| 100 | 1.629 | 14.65 | 21.22 | 25.61 | 60.63 | 1.036 | 19.116 |
| 125 | 1.628 | 16.55 | 23.08 | 27.30 | 65.96 | 1.195 | 20.890 |
| 150 | 1.626 | 17.81 | 24.23 | 28.41 | 69.42 | 1.365 | 22.088 |
| 200 | 1.624 | 19.27 | 25.51 | 29.69 | 73.40 | 1.723 | 23.550 |
| 250 | 1.623 | 20.03 | 26.15 | 30.36 | 75.46 | 2.095 | 24.399 |
| 300 | 1.622 | 20.48 | 26.52 | 30.74 | 76.65 | 2.476 | 24.963 |
| 350 | 1.622 | 20.75 | 26.75 | 30.98 | 77.39 | 2.861 | 25.382 |
| 400 | 1.622 | 20.94 | 26.90 | 31.14 | 77.88 | 3.249 | 25.718 |
| 450 | 1.621 | 21.06 | 27.00 | 31.26 | 78.22 | 3.640 | 26.004 |
| 500 | 1.621 | 21.16 | 27.08 | 31.34 | 78.47 | 4.032 | 26.259 |
| 600 | 1.621 | 21.28 | 27.18 | 31.44 | 78.79 | 4.818 | 26.713 |
| 700 | 1.621 | 21.35 | 27.24 | 31.51 | 78.99 | 5.607 | 27.123 |

Under 30 K the mesh is too coarse for the few modes that count. By 800 K the strain from warming has passed 1.7% in the mean or 3% in one direction, and a theory of first order gives no value.

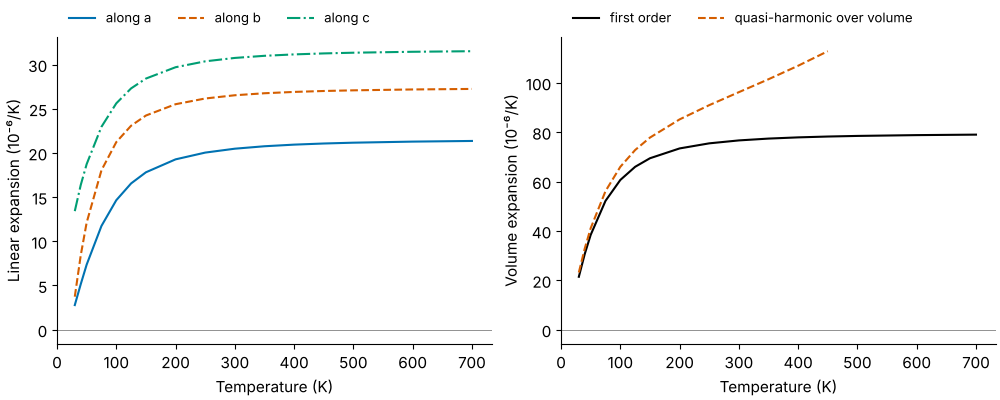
The coefficients of thermal expansion of S1112, along the conventional cell's axes to first order (left) and of its volume (right). The first-order curves end before the strain from warming passes 1.7% in the mean or 3% in one direction. The quasi-harmonic curve ends where its least free energy leaves the volumes in the fit, or at 1,000 K.

#### The quasi-harmonic approximation over volume

At each of these volumes the cell's shape and the atoms were relaxed in the static potential, and the phonons were calculated again. Energies are in meV per atom, the static one being measured from the static minimum.

| Change (%) | Volume (Å³/atom) | Static energy | Static pressure (GPa) | Lowest mode (THz) | Mean (THz) | Phonons' free energy at 0 K | 300 K | 600 K | 900 K | In the fit |
| --- | --- | --- | --- | --- | --- | --- | --- | --- | --- | --- |
| −3.5 | 28.560 | 3.44 | 1.102 | 0.03 | 3.882 | 24.08 | −51.62 | −213.29 | −414.98 | no |
| −2.0 | 29.004 | 1.09 | 0.603 | 0.16 | 3.790 | 23.51 | −53.45 | −216.83 | −420.26 | yes |
| −1.0 | 29.300 | 0.27 | 0.293 | 0.16 | 3.730 | 23.14 | −54.69 | −219.24 | −423.86 | yes |
| 0.0 | 29.596 | 0.00 | 0.000 | 0.16 | 3.671 | 22.77 | −55.96 | −221.70 | −427.53 | yes |
| 1.0 | 29.892 | 0.26 | −0.277 | 0.16 | 3.612 | 22.41 | −57.28 | −224.29 | −431.39 | yes |
| 2.0 | 30.188 | 1.01 | −0.538 | 0.12 | 3.554 | 22.05 | −58.64 | −226.94 | −435.34 | yes |
| 3.5 | 30.632 | 3.01 | −0.901 | 0.09 | 3.470 | 21.53 | −60.67 | −230.88 | −441.23 | yes |
| 5.0 | 31.076 | 5.97 | −1.225 | 0.11 | 3.391 | 21.03 | −62.69 | −234.84 | −447.15 | yes |
| 7.0 | 31.668 | 11.16 | −1.591 | 0.13 | 3.300 | 20.47 | −64.72 | −238.81 | −453.07 | no |
| 9.5 | 32.408 | 19.49 | −1.999 | 0.23i | 3.189 | 19.78 | −67.45 | −244.11 | −460.95 | no |

Modes that are imaginary or under 0.1 THz are left out of the sums, and take their entropy with them. So the fit uses the longest run of volumes round the static one in which a real lowest mode keeps a third of its frequency, the share that is left out changes by under 0.05%, the cell relaxed, and the results lie on smooth curves.

The static energy is fitted by a third-order Birch–Murnaghan curve, which gives the calculated pressures within 0.01 GPa, and the phonons' free energy by a parabola, which misses it at 300 K by at most 0.031 meV per atom. Their sum F is least at the equilibrium volume. There B = V·∂²F/∂V², α = (∂s/∂V)/B with s the entropy, and Cp = Cv + T·V·B·α².

| T (K) | Volume (Å³/atom) | B (GPa) | α volume (10⁻⁶/K) | The same to first order | Cp (J/(K mol of atoms)) |
| --- | --- | --- | --- | --- | --- |
| 0 | 29.8026 | 27.9 | 0.0 | 0.0 | 0.000 |
| 50 | 29.8295 | 27.6 | 41.1 | 38.4 | 12.242 |
| 75 | 29.8663 | 27.3 | 56.1 | 52.2 | 16.538 |
| 100 | 29.9124 | 26.9 | 66.0 | 60.6 | 19.264 |
| 125 | 29.9642 | 26.5 | 72.8 | 66.0 | 21.038 |
| 150 | 30.0206 | 26.2 | 77.8 | 69.4 | 22.241 |
| 200 | 30.1439 | 25.4 | 85.2 | 73.4 | 23.732 |
| 250 | 30.2770 | 24.6 | 90.9 | 75.5 | 24.636 |
| 300 | 30.4189 | 23.7 | 96.2 | 76.6 | 25.289 |
| 350 | 30.5696 | 22.9 | 101.4 | 77.4 | 25.829 |
| 400 | 30.7292 | 22.0 | 106.9 | 77.9 | 26.327 |
| 450 | 30.8980 | 21.1 | 112.8 | 78.2 | 26.820 |

By 500 K the least free energy has left the volumes in the fit, and no value is given.

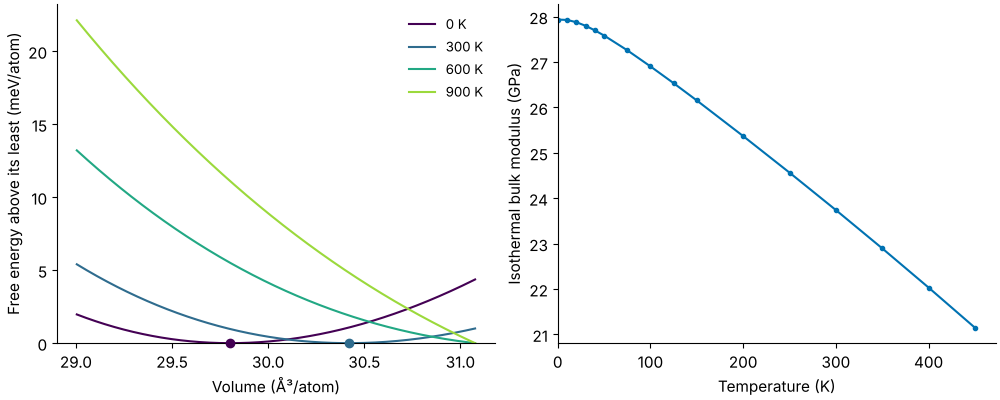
The fitted quasi-harmonic free energy of S1112 against volume, each curve measured from its own lowest value, with a dot on each minimum that lies inside the range (left). The bulk modulus is the curvature at the minimum (right).

#### Error bars

The first-order calculation was repeated with a supercell of 120 atoms, a mesh of 6×6×4 and strains of ±1.0%. Its lowest mode is 0.17 THz. At 300 K the two runs give the following.

| Run | α along a (10⁻⁶/K) | along b | along c | α volume | γ = αBV/Cv | Static B (GPa) | Cp (J/(K mol of atoms)) | Entropy (J/(K mol of atoms)) |
| --- | --- | --- | --- | --- | --- | --- | --- | --- |
| Main | 20.48 | 26.52 | 30.74 | 76.65 | 1.62 | 28.51 | 24.96 | 43.91 |
| Repeated | 22.02 | 26.59 | 30.57 | 77.37 | 1.64 | 28.51 | 24.96 | 43.96 |

The fit over volume was repeated without an outer volume.

| Fit | B (GPa) | α volume (10⁻⁶/K) |
| --- | --- | --- |
| All volumes | 23.74 | 96.19 |
| Without the smallest | 24.06 | 94.80 |
| Without the largest | 23.31 | 99.69 |

The potential was tested against r²SCAN+rVV10 in a cell of 60 atoms of S1112, at rest and with every atom moved at random by about 0.06 Å along each axis, one way and then the opposite way. The part of the forces that changes sign is harmonic, and the part that keeps its sign is anharmonic.

| Part | DFT's rms force (eV/Å) | The potential's over DFT's, by least squares | Rms miss |
| --- | --- | --- | --- |
| Harmonic | 0.3200 | 0.99 | 4% |
| Anharmonic | 0.0573 | 1.02 | 3% |

Scaling each set of constants to match DFT gives a further row. The expansion goes as the cubic constants over the square of the harmonic ones, γ as their plain ratio, B as the harmonic ones, and the entropy as −1.5R times their logarithm.

| Value | Source | Arithmetic | Change |
| --- | --- | --- | --- |
| Volume expansion, first order (10⁻⁶/K) | supercell, mesh and strain | 77.37 − 76.65 | 0.72 |
| Volume expansion, first order (10⁻⁶/K) | the two theories | 96.19 − 76.65 | 19.54 |
| Volume expansion, first order (10⁻⁶/K) | the potential against DFT | 76.65 × (0.99²/1.02 − 1) | −3.00 |
| Volume expansion, quasi-harmonic over volume (10⁻⁶/K) | the two theories | 76.65 − 96.19 | −19.54 |
| Volume expansion, quasi-harmonic over volume (10⁻⁶/K) | the fit's range | 99.69 − 96.19 | 3.50 |
| Volume expansion, quasi-harmonic over volume (10⁻⁶/K) | the potential against DFT | 96.19 × (0.99²/1.02 − 1) | −3.76 |
| Grüneisen parameter, αBV/Cv | supercell, mesh and strain | 1.64 − 1.62 | 0.02 |
| Grüneisen parameter, αBV/Cv | the two theories | 19.54 × 0.0212, which is BV/Cv in 10⁶ K | 0.41 |
| Grüneisen parameter, αBV/Cv | the potential against DFT | 1.62 × (0.99/1.02 − 1) | −0.05 |
| Cp (J/(K mol of atoms)) | supercell, mesh and strain | 24.96 − 24.96 | 0.00 |
| Cp (J/(K mol of atoms)) | the expansion's bar | 2 × 19.78/76.65 × 0.96, which is Cp − Cv | 0.50 |
| Vibrational entropy (J/(K mol of atoms)) | supercell, mesh and strain | 43.96 − 43.91 | 0.05 |
| Vibrational entropy (J/(K mol of atoms)) | the potential against DFT | 1.5R × ln 0.99 | −0.13 |
| Static bulk modulus (GPa) | supercell, mesh and strain | 28.51 − 28.51 | 0.00 |
| Static bulk modulus (GPa) | the potential against DFT | 28.51 × (1/0.99 − 1) | 0.29 |
| Bulk modulus, quasi-harmonic over volume (GPa) | the fit's range | 23.31 − 23.74 | −0.43 |
| Bulk modulus, quasi-harmonic over volume (GPa) | the potential against DFT | 23.74 × (1/0.99 − 1) | 0.24 |

A value's bar is the root of the sum of the squares of its changes, and at least one in the last place that is printed.

### The polymorph's values

| At 300 K | Value | Error bar | The bar covers |
| --- | --- | --- | --- |
| Volume expansion, first order (10⁻⁶/K) | 76.6 | ±19.8 | supercell, mesh and strain; the two theories; the potential against DFT |
| Volume expansion, quasi-harmonic over volume (10⁻⁶/K) | 96.2 | ±20.2 | the two theories; the fit's range; the potential against DFT |
| Grüneisen parameter, αBV/Cv | 1.62 | ±0.41 | supercell, mesh and strain; the two theories; the potential against DFT |
| Cp (J/(K mol of atoms)) | 24.96 | ±0.50 | supercell, mesh and strain; the expansion's bar |
| Vibrational entropy (J/(K mol of atoms)) | 43.91 | ±0.14 | supercell, mesh and strain; the potential against DFT |
| Static bulk modulus (GPa) | 28.5 | ±0.3 | supercell, mesh and strain; the potential against DFT |
| Bulk modulus, quasi-harmonic over volume (GPa) | 23.7 | ±0.5 | the fit's range; the potential against DFT |
| Cp (J/(g K)) | 0.459 | ±0.009 | supercell, mesh and strain; the expansion's bar |
| Debye temperature of the hot limit, from the mean square frequency (K) | 267 | not calculated | nothing |

The linear expansion of S1112 at 300 K, to first order and in 10⁻⁶/K, is:

| Run | Along a | Along b | Along c | Least principal value | Middle | Greatest |
| --- | --- | --- | --- | --- | --- | --- |
| Main | 20.5 | 26.5 | 30.7 | 6.6 | 27.2 | 42.9 |
| Repeated with other settings | 22.0 | 26.6 | 30.6 | 12.5 | 25.8 | 39.1 |

As a test, six supercells were drawn from the harmonic phonons' own distribution of displacements, with zero-point motion. This is the rms force that the harmonic constants miss in them, as a share of the whole, at the first of 100, 300 and 600 K where it passes 40%. A large share need not shift an element's mean frequency much.

| T (K) | All atoms of S1112 | Cl | Ca | Rb | Sr | Cd |
| --- | --- | --- | --- | --- | --- | --- |
| 100 | 34% | 33% | 20% | 60% | 19% | 26% |
| 300 | 78% | 76% | 30% | 92% | 32% | 37% |

No bar covers anharmonicity beyond the quasi-harmonic level or the functional's error. The test against DFT enters only as overall ratios of the forces in a fixed cell, and strains nothing, so the potential's error can be far over these bars, most of all in the bulk modulus. In S1112 78% of the rms force at 300 K isn't harmonic, so its values at that temperature and above are rough. For Rb in S1112 60% of the rms force isn't harmonic at 100 K, so that element's motion is rough from there. No separate long-range electric term is added to the phonons, so the splitting of longitudinal from transverse optical modes is missing at Γ and rough near it. Values above room temperature assume that the phase survives.

## Thermal conductivity of the lattice of polymorph S1112

The phonons here are calculated in the learned interatomic potential that was used for the structure search.

Phonons carry heat in two ways. Each mode travels as a particle until it is scattered, which gives κ = Σ c·v·v·τ/V from its heat capacity c, group velocity v and lifetime τ. Where branches lie closer together than their widths, heat also passes between them like a wave. That second part, the coherence, comes from the terms of the Green–Kubo formula that join two different branches at one wave vector, each weighted by a Lorentzian of their difference in frequency with the sum of their widths. It is negligible in simple crystals, but its share grows with temperature, and it can dominate in large or soft cells. Both need the modes' widths, and so the cubic part of the energy.

### Polymorph S1112

The structure (60 atoms in the primitive cell) is at rest in the potential, and its harmonic constants come from a supercell of 300 atoms.

#### How anharmonic it is

Six supercells were drawn at each temperature from the harmonic phonons' own distribution of displacements, with zero-point motion and without modes under 0.3 THz. The measure is the rms of the force that the harmonic constants miss, over the rms of the whole force. Perturbation theory is taken here to be rough where that passes 0.4.

| T (K) | All atoms | Cl | Ca | Rb | Sr | Cd |
| --- | --- | --- | --- | --- | --- | --- |
| 100 | 0.342 | 0.335 | 0.204 | 0.596 | 0.195 | 0.264 |
| 300 | 0.776 | 0.764 | 0.305 | 0.925 | 0.323 | 0.372 |
| 600 | 0.963 | 0.962 | 0.412 | 0.984 | 0.457 | 0.522 |

#### Third-order force constants

Each atom of the primitive cell was moved by ±0.03 Å along each axis, together with each atom within 6.71 Å of it, in a supercell of 120 atoms. That took 96,984 supercells. From the force F on a third atom, Φ = −[F(+,+) − F(+,−) − F(−,+) + F(−,−)]/(4h²), where h is the step. The constants were kept for the 62,880 ordered sets of three atoms, the first in the primitive cell, that all lie within that range of one another. They should not depend on the order of the three, and averaging over the orders changed them by 1.90%. They should also sum to zero over any one atom, since moving the whole crystal costs nothing. The cut-off breaks that rule slightly, and restoring it changed them by 0.94%.

#### Widths

A mode decays into two others, or merges with one, at a rate given by the golden rule, and its width is that rate over 2π. The sum runs over a mesh of 75 wave vectors, of which 38 are distinct, with tetrahedra for the conservation of energy. Natural isotopes add a width that doesn't depend on temperature. Widths here are full widths in THz, and a lifetime is τ = 1/(2π × width). These are the optical modes at Γ. The rule fails for a mode that is wider than its frequency, and overstates the isotopes' width in a flat branch. No separate long-range electric term is added to the phonons, so the splitting of longitudinal from transverse optical modes is missing at Γ and rough near it.

| Mode | THz | Width at 100 K | 300 K | 600 K | From isotopes | Lifetime at 300 K (ps) |
| --- | --- | --- | --- | --- | --- | --- |
| 4 | 0.41 | 0.3722 | overdamped | overdamped | 0.0001 | overdamped |
| 5 | 0.49 | 0.3596 | overdamped | overdamped | 0.0000 | overdamped |
| 6 | 0.72 | 0.1395 | 0.4345 | overdamped | 0.0001 | 0.366 |
| 7 | 0.74 | 0.1034 | 0.3218 | 0.6461 | 0.0000 | 0.494 |
| 8 | 0.78 | 0.0963 | 0.3015 | 0.6057 | 0.0001 | 0.528 |
| 9 | 0.84 | 0.1569 | 0.4817 | overdamped | 0.0001 | 0.330 |
| 10 | 0.87 | 0.1438 | 0.4435 | overdamped | 0.0001 | 0.359 |
| 11 | 0.89 | 0.3141 | overdamped | overdamped | 0.0002 | overdamped |
| 12 | 0.92 | 0.1042 | 0.3236 | 0.6494 | 0.0001 | 0.492 |
| 13 | 0.96 | 0.2144 | 0.6562 | overdamped | 0.0001 | 0.243 |
| 14 | 1.01 | 0.1651 | 0.5088 | overdamped | 0.0002 | 0.313 |
| 15 | 1.02 | 0.1215 | 0.3723 | 0.7462 | 0.0001 | 0.427 |
| 16 | 1.11 | 0.1279 | 0.3937 | 0.7895 | 0.0002 | 0.404 |
| 17 | 1.13 | 0.1744 | 0.5366 | 1.0759 | 0.0001 | 0.297 |
| 18 | 1.15 | 0.1887 | 0.5818 | overdamped | 0.0002 | 0.273 |
| 19 | 1.18 | 0.2309 | 0.7030 | overdamped | 0.0002 | 0.226 |
| 20 | 1.21 | 0.1425 | 0.4383 | 0.8790 | 0.0004 | 0.363 |
| 21 | 1.23 | 0.1615 | 0.4976 | 0.9980 | 0.0002 | 0.320 |
| 22 | 1.24 | 0.1812 | 0.5564 | 1.1156 | 0.0002 | 0.286 |
| 23 | 1.29 | 0.1665 | 0.5129 | 1.0285 | 0.0006 | 0.310 |
| 24 | 1.32 | 0.1569 | 0.4836 | 0.9699 | 0.0003 | 0.329 |
| 25 | 1.37 | 0.1244 | 0.3836 | 0.7696 | 0.0003 | 0.415 |
| 26 | 1.39 | 0.1804 | 0.5542 | 1.1112 | 0.0001 | 0.287 |
| 27 | 1.42 | 0.1266 | 0.3907 | 0.7837 | 0.0003 | 0.407 |
| 28 | 1.47 | 0.1645 | 0.5035 | 1.0091 | 0.0001 | 0.316 |
| 29 | 1.48 | 0.1279 | 0.3945 | 0.7912 | 0.0004 | 0.403 |
| 30 | 1.50 | 0.1505 | 0.4637 | 0.9300 | 0.0006 | 0.343 |
| 31 | 1.54 | 0.1400 | 0.4332 | 0.8693 | 0.0001 | 0.367 |
| 32 | 1.57 | 0.1878 | 0.5742 | 1.1508 | 0.0003 | 0.277 |
| 33 | 1.58 | 0.1206 | 0.3713 | 0.7446 | 0.0004 | 0.428 |
| 34 | 1.59 | 0.1190 | 0.3652 | 0.7322 | 0.0004 | 0.435 |
| 35 | 1.62 | 0.1476 | 0.4527 | 0.9076 | 0.0003 | 0.351 |
| 36 | 1.63 | 0.1221 | 0.3799 | 0.7627 | 0.0005 | 0.418 |
| 37 | 1.66 | 0.2390 | 0.7254 | 1.4528 | 0.0008 | 0.219 |
| 38 | 1.68 | 0.1354 | 0.4157 | 0.8336 | 0.0004 | 0.382 |
| 39 | 1.72 | 0.1748 | 0.5389 | 1.0808 | 0.0005 | 0.295 |
| 40 | 1.75 | 0.1335 | 0.4095 | 0.8211 | 0.0004 | 0.388 |
| 41 | 1.78 | 0.1708 | 0.5229 | 1.0481 | 0.0006 | 0.304 |
| 42 | 1.78 | 0.1174 | 0.3621 | 0.7263 | 0.0005 | 0.439 |
| 43 | 1.81 | 0.1509 | 0.4648 | 0.9323 | 0.0008 | 0.342 |
| 44 | 1.82 | 0.1937 | 0.5890 | 1.1798 | 0.0004 | 0.270 |
| 45 | 1.86 | 0.1390 | 0.4271 | 0.8564 | 0.0006 | 0.372 |
| 46 | 1.86 | 0.1948 | 0.5932 | 1.1884 | 0.0006 | 0.268 |
| 47 | 1.88 | 0.2644 | 0.8008 | 1.6032 | 0.0008 | 0.199 |
| 48 | 1.92 | 0.1942 | 0.5911 | 1.1841 | 0.0006 | 0.269 |
| 49 | 1.94 | 0.1418 | 0.4355 | 0.8732 | 0.0004 | 0.365 |
| 50 | 1.95 | 0.1661 | 0.5057 | 1.0130 | 0.0007 | 0.314 |
| 51 | 2.00 | 0.1904 | 0.5801 | 1.1622 | 0.0007 | 0.274 |
| 52 | 2.00 | 0.1022 | 0.3155 | 0.6330 | 0.0005 | 0.504 |
| 53 | 2.01 | 0.1196 | 0.3691 | 0.7404 | 0.0007 | 0.430 |
| 54 | 2.04 | 0.1321 | 0.4043 | 0.8104 | 0.0007 | 0.393 |
| 55 | 2.08 | 0.1490 | 0.4559 | 0.9140 | 0.0007 | 0.349 |
| 56 | 2.11 | 0.1730 | 0.5286 | 1.0593 | 0.0009 | 0.301 |
| 57 | 2.14 | 0.1192 | 0.3671 | 0.7364 | 0.0009 | 0.432 |
| 58 | 2.16 | 0.1788 | 0.5441 | 1.0901 | 0.0009 | 0.292 |
| 59 | 2.18 | 0.1459 | 0.4477 | 0.8978 | 0.0009 | 0.355 |
| 60 | 2.22 | 0.1811 | 0.5526 | 1.1072 | 0.0012 | 0.287 |
| 61 | 2.26 | 0.1925 | 0.5891 | 1.1809 | 0.0021 | 0.269 |
| 62 | 2.28 | 0.1611 | 0.4925 | 0.9873 | 0.0013 | 0.322 |
| 63 | 2.30 | 0.1469 | 0.4496 | 0.9012 | 0.0011 | 0.353 |
| 64 | 2.32 | 0.1834 | 0.5591 | 1.1204 | 0.0018 | 0.284 |
| 65 | 2.35 | 0.2094 | 0.6385 | 1.2796 | 0.0015 | 0.249 |
| 66 | 2.40 | 0.1963 | 0.5956 | 1.1929 | 0.0022 | 0.266 |
| 67 | 2.42 | 0.1672 | 0.5085 | 1.0187 | 0.0013 | 0.312 |
| 68 | 2.45 | 0.1557 | 0.4743 | 0.9505 | 0.0012 | 0.335 |
| 69 | 2.47 | 0.1677 | 0.5109 | 1.0238 | 0.0016 | 0.311 |
| 70 | 2.53 | 0.1668 | 0.5068 | 1.0152 | 0.0014 | 0.313 |
| 71 | 2.56 | 0.1909 | 0.5791 | 1.1600 | 0.0028 | 0.273 |
| 72 | 2.58 | 0.1753 | 0.5349 | 1.0721 | 0.0016 | 0.297 |
| 73 | 2.61 | 0.1645 | 0.5013 | 1.0045 | 0.0017 | 0.316 |
| 74 | 2.65 | 0.1802 | 0.5497 | 1.1016 | 0.0020 | 0.288 |
| 75 | 2.68 | 0.1960 | 0.5960 | 1.1941 | 0.0026 | 0.266 |
| 76 | 2.71 | 0.1925 | 0.5837 | 1.1690 | 0.0025 | 0.271 |
| 77 | 2.72 | 0.2250 | 0.6767 | 1.3542 | 0.0027 | 0.234 |
| 78 | 2.76 | 0.1793 | 0.5426 | 1.0867 | 0.0019 | 0.292 |
| 79 | 2.78 | 0.1546 | 0.4686 | 0.9388 | 0.0021 | 0.338 |
| 80 | 2.82 | 0.1740 | 0.5250 | 1.0510 | 0.0022 | 0.302 |
| 81 | 2.84 | 0.1896 | 0.5716 | 1.1441 | 0.0029 | 0.277 |
| 82 | 2.85 | 0.1725 | 0.5199 | 1.0405 | 0.0021 | 0.305 |
| 83 | 2.89 | 0.1495 | 0.4533 | 0.9080 | 0.0027 | 0.349 |
| 84 | 2.91 | 0.1700 | 0.5146 | 1.0307 | 0.0037 | 0.307 |
| 85 | 2.95 | 0.1899 | 0.5753 | 1.1522 | 0.0027 | 0.275 |
| 86 | 2.99 | 0.1739 | 0.5244 | 1.0499 | 0.0028 | 0.302 |
| 87 | 3.00 | 0.1623 | 0.4937 | 0.9893 | 0.0028 | 0.321 |
| 88 | 3.03 | 0.1776 | 0.5331 | 1.0668 | 0.0037 | 0.297 |
| 89 | 3.04 | 0.1398 | 0.4234 | 0.8480 | 0.0020 | 0.374 |
| 90 | 3.08 | 0.1819 | 0.5449 | 1.0900 | 0.0034 | 0.290 |
| 91 | 3.10 | 0.1421 | 0.4288 | 0.8585 | 0.0028 | 0.369 |
| 92 | 3.14 | 0.1536 | 0.4631 | 0.9271 | 0.0022 | 0.342 |
| 93 | 3.15 | 0.1609 | 0.4828 | 0.9661 | 0.0040 | 0.327 |
| 94 | 3.21 | 0.1761 | 0.5301 | 1.0611 | 0.0038 | 0.298 |
| 95 | 3.23 | 0.1455 | 0.4393 | 0.8795 | 0.0046 | 0.359 |
| 96 | 3.24 | 0.1335 | 0.4016 | 0.8038 | 0.0040 | 0.392 |
| 97 | 3.27 | 0.1495 | 0.4476 | 0.8955 | 0.0034 | 0.353 |
| 98 | 3.29 | 0.1426 | 0.4302 | 0.8614 | 0.0050 | 0.366 |
| 99 | 3.33 | 0.1537 | 0.4603 | 0.9209 | 0.0043 | 0.343 |
| 100 | 3.36 | 0.1496 | 0.4507 | 0.9024 | 0.0036 | 0.350 |
| 101 | 3.40 | 0.1505 | 0.4506 | 0.9014 | 0.0052 | 0.349 |
| 102 | 3.43 | 0.1478 | 0.4416 | 0.8833 | 0.0045 | 0.357 |
| 103 | 3.46 | 0.1657 | 0.4914 | 0.9822 | 0.0028 | 0.322 |
| 104 | 3.48 | 0.1179 | 0.3535 | 0.7075 | 0.0036 | 0.446 |
| 105 | 3.52 | 0.1472 | 0.4408 | 0.8819 | 0.0054 | 0.357 |
| 106 | 3.57 | 0.1352 | 0.4028 | 0.8057 | 0.0052 | 0.390 |
| 107 | 3.59 | 0.1243 | 0.3756 | 0.7525 | 0.0046 | 0.419 |
| 108 | 3.60 | 0.1549 | 0.4625 | 0.9251 | 0.0036 | 0.341 |
| 109 | 3.64 | 0.1493 | 0.4434 | 0.8864 | 0.0035 | 0.356 |
| 110 | 3.66 | 0.1469 | 0.4361 | 0.8718 | 0.0051 | 0.361 |
| 111 | 3.69 | 0.1577 | 0.4678 | 0.9351 | 0.0048 | 0.337 |
| 112 | 3.73 | 0.1365 | 0.4055 | 0.8108 | 0.0043 | 0.388 |
| 113 | 3.76 | 0.1409 | 0.4208 | 0.8418 | 0.0045 | 0.374 |
| 114 | 3.78 | 0.1480 | 0.4382 | 0.8757 | 0.0061 | 0.358 |
| 115 | 3.79 | 0.1602 | 0.4723 | 0.9435 | 0.0059 | 0.333 |
| 116 | 3.83 | 0.1420 | 0.4192 | 0.8374 | 0.0036 | 0.376 |
| 117 | 3.91 | 0.1415 | 0.4157 | 0.8301 | 0.0080 | 0.376 |
| 118 | 3.93 | 0.1448 | 0.4272 | 0.8535 | 0.0056 | 0.368 |
| 119 | 3.97 | 0.1310 | 0.3871 | 0.7736 | 0.0056 | 0.405 |
| 120 | 4.00 | 0.1805 | 0.5262 | 1.0499 | 0.0079 | 0.298 |
| 121 | 4.05 | 0.1481 | 0.4353 | 0.8692 | 0.0065 | 0.360 |
| 122 | 4.10 | 0.1526 | 0.4482 | 0.8949 | 0.0072 | 0.350 |
| 123 | 4.16 | 0.1425 | 0.4190 | 0.8368 | 0.0022 | 0.378 |
| 124 | 4.21 | 0.1218 | 0.3590 | 0.7172 | 0.0202 | 0.420 |
| 125 | 4.25 | 0.1402 | 0.4103 | 0.8189 | 0.0114 | 0.377 |
| 126 | 4.31 | 0.1424 | 0.4127 | 0.8230 | 0.0189 | 0.369 |
| 127 | 4.39 | 0.1200 | 0.3540 | 0.7073 | 0.0014 | 0.448 |
| 128 | 4.52 | 0.1159 | 0.3426 | 0.6847 | 0.0063 | 0.456 |
| 129 | 4.55 | 0.1440 | 0.4272 | 0.8544 | 0.0046 | 0.369 |
| 130 | 4.68 | 0.1462 | 0.4461 | 0.8950 | 0.0028 | 0.355 |
| 131 | 4.74 | 0.1333 | 0.3895 | 0.7777 | 0.0028 | 0.406 |
| 132 | 4.86 | 0.1869 | 0.5707 | 1.1453 | 0.0061 | 0.276 |
| 133 | 4.90 | 0.1272 | 0.3719 | 0.7426 | 0.0058 | 0.421 |
| 134 | 4.95 | 0.1382 | 0.4007 | 0.7992 | 0.0032 | 0.394 |
| 135 | 5.16 | 0.1651 | 0.5175 | 1.0414 | 0.0054 | 0.304 |
| 136 | 5.24 | 0.1403 | 0.4211 | 0.8430 | 0.0055 | 0.373 |
| 137 | 5.40 | 0.1388 | 0.4086 | 0.8167 | 0.0046 | 0.385 |
| 138 | 5.51 | 0.1538 | 0.4668 | 0.9362 | 0.0043 | 0.338 |
| 139 | 5.53 | 0.1396 | 0.4191 | 0.8394 | 0.0060 | 0.374 |
| 140 | 5.63 | 0.1206 | 0.3508 | 0.7001 | 0.0022 | 0.451 |
| 141 | 5.68 | 0.1783 | 0.5387 | 1.0798 | 0.0086 | 0.291 |
| 142 | 5.78 | 0.1221 | 0.3538 | 0.7058 | 0.0041 | 0.445 |
| 143 | 5.83 | 0.1158 | 0.3420 | 0.6837 | 0.0061 | 0.457 |
| 144 | 5.90 | 0.1008 | 0.2890 | 0.5758 | 0.0050 | 0.541 |
| 145 | 5.96 | 0.1299 | 0.4015 | 0.8067 | 0.0053 | 0.391 |
| 146 | 6.03 | 0.1087 | 0.3134 | 0.6250 | 0.0068 | 0.497 |
| 147 | 6.08 | 0.1032 | 0.2957 | 0.5891 | 0.0042 | 0.531 |
| 148 | 6.10 | 0.0967 | 0.2755 | 0.5484 | 0.0040 | 0.570 |
| 149 | 6.33 | 0.1307 | 0.3891 | 0.7785 | 0.0044 | 0.404 |
| 150 | 6.41 | 0.2453 | 0.6974 | 1.3884 | 0.0370 | 0.217 |
| 151 | 6.50 | 0.1340 | 0.4010 | 0.8029 | 0.0029 | 0.394 |
| 152 | 6.56 | 0.1575 | 0.4584 | 0.9147 | 0.0211 | 0.332 |
| 153 | 6.72 | 0.1753 | 0.5020 | 0.9999 | 0.0272 | 0.301 |
| 154 | 6.82 | 0.1326 | 0.3855 | 0.7692 | 0.0018 | 0.411 |
| 155 | 6.91 | 0.1151 | 0.3315 | 0.6607 | 0.0179 | 0.456 |
| 156 | 6.99 | 0.1098 | 0.3200 | 0.6385 | 0.0108 | 0.481 |
| 157 | 7.07 | 0.0967 | 0.2820 | 0.5628 | 0.0119 | 0.542 |
| 158 | 7.22 | 0.1429 | 0.3989 | 0.7923 | 0.0266 | 0.374 |
| 159 | 7.30 | 0.1671 | 0.4709 | 0.9361 | 0.0176 | 0.326 |
| 160 | 7.44 | 0.1530 | 0.4262 | 0.8463 | 0.1349 | 0.284 |
| 161 | 7.45 | 0.1346 | 0.3758 | 0.7462 | 0.0249 | 0.397 |
| 162 | 7.52 | 0.1746 | 0.4947 | 0.9841 | 0.0425 | 0.296 |
| 163 | 7.54 | 0.1129 | 0.3121 | 0.6190 | 0.0467 | 0.444 |
| 164 | 7.56 | 0.1099 | 0.3046 | 0.6043 | 0.0173 | 0.494 |
| 165 | 7.64 | 0.2024 | 0.5706 | 1.1340 | 0.0448 | 0.259 |
| 166 | 7.66 | 0.0962 | 0.2673 | 0.5305 | 0.0305 | 0.534 |
| 167 | 7.70 | 0.1269 | 0.3603 | 0.7167 | 0.0402 | 0.397 |
| 168 | 7.72 | 0.1245 | 0.3431 | 0.6802 | 0.0245 | 0.433 |
| 169 | 7.82 | 0.1343 | 0.3709 | 0.7354 | 0.0254 | 0.402 |
| 170 | 7.90 | 0.1434 | 0.3944 | 0.7817 | 0.0085 | 0.395 |
| 171 | 7.97 | 0.1106 | 0.3093 | 0.6142 | 0.0472 | 0.446 |
| 172 | 8.01 | 0.2029 | 0.5906 | 1.1777 | 0.0126 | 0.264 |
| 173 | 8.15 | 0.1453 | 0.3790 | 0.7463 | 0.0134 | 0.406 |
| 174 | 8.20 | 0.1389 | 0.3651 | 0.7197 | 0.0195 | 0.414 |
| 175 | 8.22 | 0.1335 | 0.3516 | 0.6933 | 0.0296 | 0.417 |
| 176 | 8.25 | 0.0938 | 0.2603 | 0.5164 | 0.0312 | 0.546 |
| 177 | 8.38 | 0.1252 | 0.3406 | 0.6739 | 0.0229 | 0.438 |
| 178 | 8.43 | 0.1098 | 0.2882 | 0.5678 | 0.0149 | 0.525 |
| 179 | 8.50 | 0.1831 | 0.4719 | 0.9277 | 0.0239 | 0.321 |
| 180 | 8.69 | 0.1680 | 0.4287 | 0.8417 | 0.0104 | 0.362 |

Over the whole mesh at 300 K, with the branches numbered by frequency and the means weighted by heat capacity:

| Branch | Mean THz | Heat capacity (kJ/(m³ K)) | Mean speed (km/s) | Mean width (THz) | Particle conductivity (mW/(m K)) |
| --- | --- | --- | --- | --- | --- |
| 1 | 0.38 | 7.7 | 0.600 | overdamped | 1.2 |
| 2 | 0.50 | 7.7 | 0.783 | 0.4803 | 1.9 |
| 3 | 0.58 | 7.7 | 0.688 | 0.4796 | 1.0 |
| 4 | 0.64 | 7.8 | 0.530 | 0.5589 | 0.5 |
| 5 | 0.71 | 7.8 | 0.458 | 0.4997 | 0.3 |
| 6 | 0.76 | 7.8 | 0.397 | 0.5527 | 0.2 |
| 7 | 0.80 | 7.8 | 0.385 | 0.5838 | 0.2 |
| 8 | 0.84 | 7.8 | 0.319 | 0.5818 | 0.1 |
| 9 | 0.87 | 7.8 | 0.249 | 0.5459 | 0.1 |
| 10 | 0.91 | 7.8 | 0.303 | 0.4995 | 0.1 |
| 11 | 0.94 | 7.8 | 0.278 | 0.4745 | 0.1 |
| 12 | 0.97 | 7.8 | 0.232 | 0.4605 | 0.1 |
| 13 | 1.00 | 7.8 | 0.299 | 0.4107 | 0.1 |
| 14 | 1.03 | 7.8 | 0.238 | 0.4446 | 0.1 |
| 15 | 1.06 | 7.8 | 0.263 | 0.4278 | 0.1 |
| 16 | 1.10 | 7.8 | 0.251 | 0.4478 | 0.1 |
| 17 | 1.13 | 7.8 | 0.209 | 0.4650 | 0.1 |
| 18 | 1.16 | 7.8 | 0.227 | 0.4826 | 0.1 |
| 19 | 1.18 | 7.8 | 0.213 | 0.4522 | 0.1 |
| 20 | 1.21 | 7.8 | 0.249 | 0.4665 | 0.1 |
| 21 | 1.24 | 7.7 | 0.212 | 0.4474 | 0.0 |
| 22 | 1.26 | 7.7 | 0.220 | 0.4803 | 0.1 |
| 23 | 1.29 | 7.7 | 0.210 | 0.5040 | 0.0 |
| 24 | 1.32 | 7.7 | 0.195 | 0.4877 | 0.0 |
| 25 | 1.34 | 7.7 | 0.192 | 0.4429 | 0.0 |
| 26 | 1.37 | 7.7 | 0.191 | 0.4379 | 0.0 |
| 27 | 1.40 | 7.7 | 0.220 | 0.4479 | 0.1 |
| 28 | 1.42 | 7.7 | 0.227 | 0.4735 | 0.1 |
| 29 | 1.45 | 7.7 | 0.234 | 0.4805 | 0.1 |
| 30 | 1.48 | 7.7 | 0.186 | 0.4819 | 0.0 |
| 31 | 1.50 | 7.7 | 0.174 | 0.5160 | 0.0 |
| 32 | 1.53 | 7.7 | 0.183 | 0.4891 | 0.0 |
| 33 | 1.55 | 7.7 | 0.203 | 0.5091 | 0.0 |
| 34 | 1.58 | 7.7 | 0.185 | 0.5096 | 0.0 |
| 35 | 1.60 | 7.7 | 0.254 | 0.5145 | 0.1 |
| 36 | 1.63 | 7.7 | 0.212 | 0.5490 | 0.0 |
| 37 | 1.66 | 7.7 | 0.235 | 0.5639 | 0.1 |
| 38 | 1.68 | 7.7 | 0.243 | 0.6001 | 0.1 |
| 39 | 1.71 | 7.7 | 0.251 | 0.5833 | 0.1 |
| 40 | 1.74 | 7.7 | 0.204 | 0.6062 | 0.0 |
| 41 | 1.77 | 7.7 | 0.221 | 0.5786 | 0.0 |
| 42 | 1.79 | 7.7 | 0.236 | 0.5651 | 0.1 |
| 43 | 1.82 | 7.7 | 0.232 | 0.5754 | 0.0 |
| 44 | 1.85 | 7.7 | 0.226 | 0.5554 | 0.0 |
| 45 | 1.87 | 7.7 | 0.230 | 0.5701 | 0.0 |
| 46 | 1.90 | 7.7 | 0.270 | 0.5587 | 0.1 |
| 47 | 1.93 | 7.7 | 0.296 | 0.5766 | 0.1 |
| 48 | 1.96 | 7.7 | 0.316 | 0.5333 | 0.1 |
| 49 | 1.99 | 7.7 | 0.355 | 0.5188 | 0.1 |
| 50 | 2.02 | 7.7 | 0.331 | 0.5380 | 0.1 |
| 51 | 2.04 | 7.7 | 0.336 | 0.5322 | 0.1 |
| 52 | 2.07 | 7.7 | 0.330 | 0.5300 | 0.1 |
| 53 | 2.10 | 7.7 | 0.314 | 0.5629 | 0.1 |
| 54 | 2.13 | 7.7 | 0.370 | 0.5268 | 0.1 |
| 55 | 2.16 | 7.7 | 0.347 | 0.5393 | 0.1 |
| 56 | 2.19 | 7.7 | 0.346 | 0.5337 | 0.1 |
| 57 | 2.22 | 7.7 | 0.408 | 0.5227 | 0.2 |
| 58 | 2.25 | 7.7 | 0.384 | 0.5252 | 0.2 |
| 59 | 2.27 | 7.7 | 0.406 | 0.5203 | 0.2 |
| 60 | 2.30 | 7.7 | 0.404 | 0.5201 | 0.2 |
| 61 | 2.33 | 7.7 | 0.371 | 0.5413 | 0.1 |
| 62 | 2.36 | 7.7 | 0.318 | 0.5592 | 0.1 |
| 63 | 2.39 | 7.7 | 0.376 | 0.5264 | 0.1 |
| 64 | 2.41 | 7.7 | 0.326 | 0.5392 | 0.1 |
| 65 | 2.44 | 7.7 | 0.354 | 0.5264 | 0.1 |
| 66 | 2.47 | 7.7 | 0.350 | 0.5326 | 0.1 |
| 67 | 2.50 | 7.7 | 0.368 | 0.5121 | 0.1 |
| 68 | 2.53 | 7.7 | 0.357 | 0.4988 | 0.1 |
| 69 | 2.56 | 7.7 | 0.359 | 0.5131 | 0.1 |
| 70 | 2.59 | 7.7 | 0.330 | 0.5026 | 0.1 |
| 71 | 2.62 | 7.7 | 0.346 | 0.5098 | 0.1 |
| 72 | 2.64 | 7.7 | 0.324 | 0.5176 | 0.1 |
| 73 | 2.67 | 7.7 | 0.320 | 0.5125 | 0.1 |
| 74 | 2.70 | 7.7 | 0.293 | 0.5064 | 0.1 |
| 75 | 2.73 | 7.7 | 0.283 | 0.5056 | 0.1 |
| 76 | 2.75 | 7.7 | 0.277 | 0.4987 | 0.1 |
| 77 | 2.78 | 7.6 | 0.296 | 0.4946 | 0.1 |
| 78 | 2.81 | 7.6 | 0.239 | 0.5069 | 0.1 |
| 79 | 2.84 | 7.6 | 0.325 | 0.4933 | 0.1 |
| 80 | 2.86 | 7.6 | 0.252 | 0.5064 | 0.1 |
| 81 | 2.89 | 7.6 | 0.273 | 0.5019 | 0.1 |
| 82 | 2.92 | 7.6 | 0.295 | 0.5035 | 0.1 |
| 83 | 2.94 | 7.6 | 0.244 | 0.4935 | 0.1 |
| 84 | 2.97 | 7.6 | 0.288 | 0.4969 | 0.1 |
| 85 | 3.00 | 7.6 | 0.254 | 0.4955 | 0.1 |
| 86 | 3.02 | 7.6 | 0.288 | 0.4847 | 0.1 |
| 87 | 3.05 | 7.6 | 0.261 | 0.4688 | 0.1 |
| 88 | 3.08 | 7.6 | 0.282 | 0.4792 | 0.1 |
| 89 | 3.10 | 7.6 | 0.267 | 0.4785 | 0.1 |
| 90 | 3.13 | 7.6 | 0.260 | 0.4727 | 0.1 |
| 91 | 3.16 | 7.6 | 0.289 | 0.4626 | 0.1 |
| 92 | 3.19 | 7.6 | 0.285 | 0.4669 | 0.1 |
| 93 | 3.22 | 7.6 | 0.263 | 0.4588 | 0.1 |
| 94 | 3.25 | 7.6 | 0.249 | 0.4484 | 0.1 |
| 95 | 3.28 | 7.6 | 0.321 | 0.4626 | 0.1 |
| 96 | 3.30 | 7.6 | 0.238 | 0.4461 | 0.1 |
| 97 | 3.33 | 7.6 | 0.279 | 0.4460 | 0.1 |
| 98 | 3.36 | 7.6 | 0.306 | 0.4424 | 0.1 |
| 99 | 3.39 | 7.6 | 0.297 | 0.4444 | 0.1 |
| 100 | 3.42 | 7.6 | 0.232 | 0.4424 | 0.1 |
| 101 | 3.45 | 7.6 | 0.233 | 0.4479 | 0.1 |
| 102 | 3.48 | 7.6 | 0.233 | 0.4435 | 0.1 |
| 103 | 3.50 | 7.6 | 0.228 | 0.4511 | 0.1 |
| 104 | 3.53 | 7.6 | 0.168 | 0.4497 | 0.0 |
| 105 | 3.56 | 7.6 | 0.202 | 0.4484 | 0.0 |
| 106 | 3.59 | 7.6 | 0.220 | 0.4488 | 0.1 |
| 107 | 3.62 | 7.6 | 0.212 | 0.4393 | 0.0 |
| 108 | 3.65 | 7.6 | 0.227 | 0.4369 | 0.1 |
| 109 | 3.68 | 7.6 | 0.220 | 0.4353 | 0.1 |
| 110 | 3.71 | 7.6 | 0.227 | 0.4303 | 0.1 |
| 111 | 3.74 | 7.5 | 0.179 | 0.4248 | 0.0 |
| 112 | 3.77 | 7.5 | 0.204 | 0.4356 | 0.0 |
| 113 | 3.80 | 7.5 | 0.220 | 0.4346 | 0.1 |
| 114 | 3.83 | 7.5 | 0.220 | 0.4396 | 0.1 |
| 115 | 3.86 | 7.5 | 0.243 | 0.4535 | 0.1 |
| 116 | 3.89 | 7.5 | 0.249 | 0.4660 | 0.1 |
| 117 | 3.92 | 7.5 | 0.256 | 0.4452 | 0.1 |
| 118 | 3.96 | 7.5 | 0.252 | 0.4295 | 0.1 |
| 119 | 4.00 | 7.5 | 0.321 | 0.4183 | 0.1 |
| 120 | 4.03 | 7.5 | 0.304 | 0.4167 | 0.1 |
| 121 | 4.08 | 7.5 | 0.293 | 0.4278 | 0.1 |
| 122 | 4.12 | 7.5 | 0.277 | 0.4253 | 0.1 |
| 123 | 4.18 | 7.5 | 0.250 | 0.4165 | 0.1 |
| 124 | 4.22 | 7.5 | 0.266 | 0.4084 | 0.1 |
| 125 | 4.27 | 7.5 | 0.240 | 0.4189 | 0.1 |
| 126 | 4.31 | 7.5 | 0.226 | 0.4005 | 0.1 |
| 127 | 4.35 | 7.5 | 0.275 | 0.3740 | 0.1 |
| 128 | 4.43 | 7.5 | 0.294 | 0.3664 | 0.1 |
| 129 | 4.50 | 7.4 | 0.410 | 0.3848 | 0.2 |
| 130 | 4.58 | 7.4 | 0.797 | 0.3916 | 0.8 |
| 131 | 4.64 | 7.4 | 0.841 | 0.4089 | 0.9 |
| 132 | 4.73 | 7.4 | 0.663 | 0.4168 | 0.6 |
| 133 | 4.81 | 7.4 | 0.476 | 0.4393 | 0.2 |
| 134 | 4.90 | 7.4 | 0.707 | 0.4525 | 0.6 |
| 135 | 4.98 | 7.4 | 0.703 | 0.4646 | 0.7 |
| 136 | 5.07 | 7.4 | 1.134 | 0.4329 | 1.5 |
| 137 | 5.17 | 7.3 | 0.896 | 0.4201 | 1.0 |
| 138 | 5.24 | 7.3 | 1.092 | 0.3827 | 1.7 |
| 139 | 5.31 | 7.3 | 1.348 | 0.3663 | 2.5 |
| 140 | 5.41 | 7.3 | 0.787 | 0.3755 | 1.1 |
| 141 | 5.51 | 7.3 | 0.893 | 0.4255 | 1.3 |
| 142 | 5.60 | 7.3 | 1.177 | 0.3721 | 2.3 |
| 143 | 5.65 | 7.3 | 1.188 | 0.3774 | 2.4 |
| 144 | 5.75 | 7.2 | 0.626 | 0.4678 | 0.5 |
| 145 | 5.85 | 7.2 | 0.511 | 0.4261 | 0.5 |
| 146 | 5.93 | 7.2 | 0.505 | 0.4313 | 0.3 |
| 147 | 6.02 | 7.2 | 0.755 | 0.3941 | 1.0 |
| 148 | 6.08 | 7.2 | 0.658 | 0.3958 | 0.6 |
| 149 | 6.23 | 7.2 | 0.637 | 0.5198 | 0.3 |
| 150 | 6.32 | 7.1 | 0.655 | 0.5730 | 0.3 |
| 151 | 6.45 | 7.1 | 0.369 | 0.4958 | 0.1 |
| 152 | 6.57 | 7.1 | 0.294 | 0.4561 | 0.1 |
| 153 | 6.67 | 7.1 | 0.422 | 0.4289 | 0.2 |
| 154 | 6.74 | 7.1 | 0.387 | 0.4408 | 0.2 |
| 155 | 6.91 | 7.0 | 0.411 | 0.4434 | 0.2 |
| 156 | 6.97 | 7.0 | 0.355 | 0.4461 | 0.1 |
| 157 | 7.06 | 7.0 | 0.436 | 0.4177 | 0.2 |
| 158 | 7.13 | 7.0 | 0.453 | 0.4329 | 0.2 |
| 159 | 7.22 | 7.0 | 0.376 | 0.3950 | 0.2 |
| 160 | 7.30 | 6.9 | 0.465 | 0.3718 | 0.3 |
| 161 | 7.34 | 6.9 | 0.438 | 0.3951 | 0.3 |
| 162 | 7.42 | 6.9 | 0.533 | 0.4538 | 0.3 |
| 163 | 7.48 | 6.9 | 0.307 | 0.5022 | 0.1 |
| 164 | 7.56 | 6.9 | 0.280 | 0.3388 | 0.1 |
| 165 | 7.66 | 6.9 | 0.312 | 0.4462 | 0.1 |
| 166 | 7.72 | 6.9 | 0.324 | 0.4176 | 0.1 |
| 167 | 7.79 | 6.8 | 0.353 | 0.3978 | 0.1 |
| 168 | 7.84 | 6.8 | 0.339 | 0.3987 | 0.1 |
| 169 | 7.94 | 6.8 | 0.365 | 0.3749 | 0.2 |
| 170 | 8.05 | 6.8 | 0.547 | 0.4393 | 0.3 |
| 171 | 8.16 | 6.8 | 0.596 | 0.3993 | 0.4 |
| 172 | 8.24 | 6.7 | 0.688 | 0.4078 | 0.5 |
| 173 | 8.31 | 6.7 | 0.711 | 0.4328 | 0.5 |
| 174 | 8.36 | 6.7 | 0.726 | 0.4442 | 0.5 |
| 175 | 8.42 | 6.7 | 0.738 | 0.4690 | 0.5 |
| 176 | 8.48 | 6.7 | 0.770 | 0.4854 | 0.5 |
| 177 | 8.59 | 6.7 | 0.762 | 0.4361 | 0.6 |
| 178 | 8.70 | 6.6 | 0.913 | 0.4136 | 0.9 |
| 179 | 8.78 | 6.6 | 0.922 | 0.4174 | 0.9 |
| 180 | 8.96 | 6.6 | 0.858 | 0.4828 | 0.6 |

The heat capacity comes to 1.35 MJ/(m³ K), and the last column to 0.0456 W/(m K). The mean mode moves at 0.38 km/s. Weighted by the particle conductivity, the median speed is 1.09 km/s, the median lifetime 0.41 ps and the median mean free path 0.41 nm.

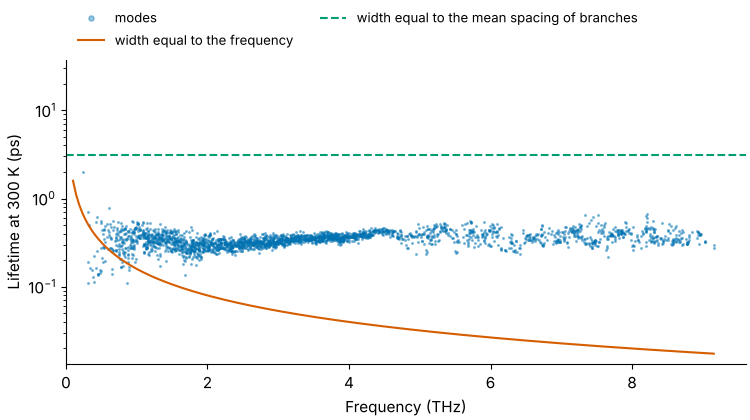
The lifetimes at 300 K of 2,500 modes of S1112, picked at random from the mesh's distinct wave vectors. Modes below the dashed line overlap their neighbours, as do some above it where branches crowd. Below the solid line a mode would hardly oscillate, and 34 of those drawn lie there.

#### The conductivity

Conductivities are in W/(m K). x, y and z are the Cartesian axes in which the conventional cell's unit vectors are a = (1.000, 0.000, 0.000), b = (0.004, 1.000, 0.000), c = (0.299, 0.301, 0.906).

| T (K) | xx | yy | zz | yz | xz | xy | Mean as particles | Mean between branches | Mean in total | Width ÷ frequency, capped at 100%, mean by heat capacity |
| --- | --- | --- | --- | --- | --- | --- | --- | --- | --- | --- |
| 50 | 0.302 | 0.347 | 0.276 | −0.015 | −0.004 | 0.006 | 0.091 | 0.218 | 0.309 | 5.1% |
| 100 | 0.427 | 0.504 | 0.360 | −0.009 | 0.001 | 0.002 | 0.089 | 0.341 | 0.430 | 8.3% |
| 150 | 0.448 | 0.529 | 0.391 | −0.006 | 0.003 | 0.002 | 0.076 | 0.380 | 0.456 | 11.5% |
| 200 | 0.442 | 0.519 | 0.401 | −0.005 | 0.003 | 0.002 | 0.063 | 0.391 | 0.454 | 14.6% |
| 300 | 0.416 | 0.483 | 0.400 | −0.004 | 0.003 | 0.001 | 0.046 | 0.387 | 0.433 | 20.9% |
| 400 | 0.392 | 0.450 | 0.389 | −0.003 | 0.003 | 0.001 | 0.035 | 0.375 | 0.410 | 27.0% |
| 500 | 0.371 | 0.422 | 0.376 | −0.002 | 0.002 | 0.001 | 0.029 | 0.361 | 0.389 | 32.9% |
| 600 | 0.353 | 0.397 | 0.362 | −0.002 | 0.002 | 0.001 | 0.024 | 0.347 | 0.371 | 38.5% |
| 750 | 0.330 | 0.367 | 0.343 | −0.002 | 0.002 | 0.001 | 0.019 | 0.327 | 0.346 | 46.1% |
| 900 | 0.310 | 0.342 | 0.324 | −0.002 | 0.001 | 0.001 | 0.016 | 0.309 | 0.326 | 52.6% |

At 300 K the principal values are 0.399, 0.417 and 0.483, and the terms between branches give 89% of the mean. From 300 to 600 K the mean goes as T to the power −0.22, where particles with a classical heat capacity would give −1. The value at 50 K hangs on few modes, and is the least sure.

With the heat capacity C, the mean conductivity gives the diffusivity κ/C, which sets how fast a change of temperature spreads, and the effusivity √(κC), which sets how much heat a surface takes up.

| T (K) | κ (W/(m K)) | C (MJ/(m³ K)) | Diffusivity (mm²/s) | Effusivity (W √s/(m² K)) |
| --- | --- | --- | --- | --- |
| 100 | 0.430 | 1.06 | 0.406 | 680 |
| 300 | 0.433 | 1.35 | 0.322 | 760 |
| 600 | 0.371 | 1.39 | 0.268 | 720 |

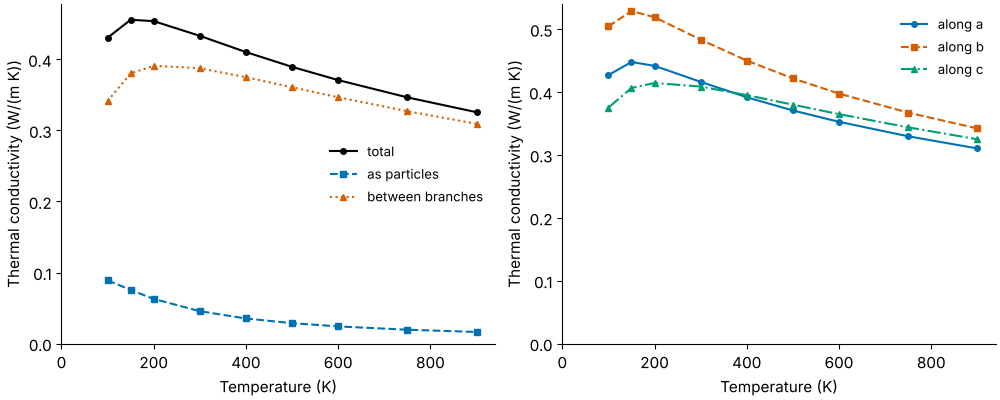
The lattice's thermal conductivity of S1112, from the first run (on a mesh, with Lorentzian lines), as the mean over directions with its two parts (left), and in total along the conventional cell's axes (right).

#### Which phonons carry it

| Frequency (THz) | Particle conductivity at 300 K (mW/(m K)) |
| --- | --- |
| 0.00 to 0.46 | 2.7 |
| 0.46 to 0.92 | 2.8 |
| 0.92 to 1.37 | 1.1 |
| 1.37 to 1.83 | 0.8 |
| 1.83 to 2.29 | 1.8 |
| 2.29 to 2.75 | 1.8 |
| 2.75 to 3.21 | 1.3 |
| 3.21 to 3.67 | 1.1 |
| 3.67 to 4.12 | 1.0 |
| 4.12 to 4.58 | 1.5 |
| 4.58 to 5.04 | 3.0 |
| 5.04 to 5.50 | 9.8 |
| 5.50 to 5.96 | 5.2 |
| 5.96 to 6.41 | 2.4 |
| 6.41 to 6.87 | 0.6 |
| 6.87 to 7.33 | 1.1 |
| 7.33 to 7.79 | 1.2 |
| 7.79 to 8.25 | 1.3 |
| 8.25 to 8.71 | 3.6 |
| 8.71 to 9.16 | 1.4 |

| Mean free path up to (nm) | Share of the particle conductivity |
| --- | --- |
| 0.060 | 1.4% |
| 0.12 | 10.4% |
| 0.24 | 30.8% |
| 0.48 | 55.1% |
| 0.96 | 81.8% |
| 1.9 | 95.3% |
| 3.9 | 96.8% |

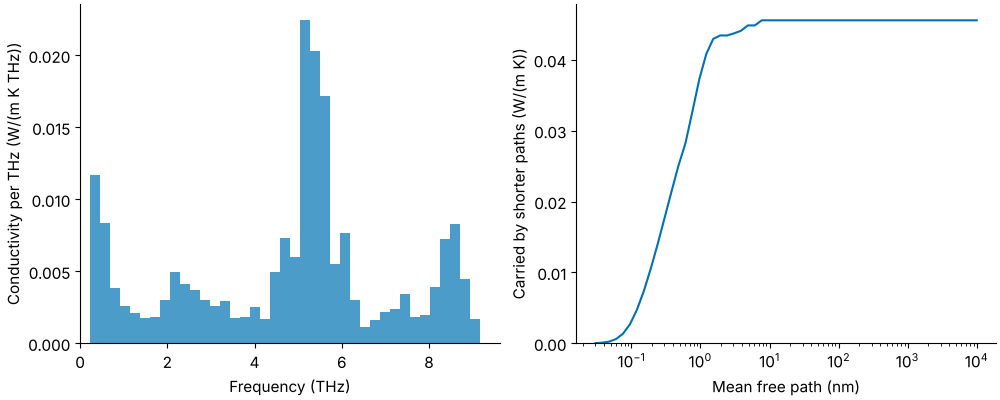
Which phonons of S1112 carry the particle part of the conductivity at 300 K, by frequency (left) and accumulated over mean free path (right). Half of it comes from under 5.2 THz, and half from paths shorter than 0.41 nm.

Walls a distance L apart add a rate of about v/L to each mode. This is the mean conductivity with them, taking the terms between branches as unchanged, beside that of an isotopically pure crystal.

| T (K) | Large crystal | L = 10 nm | L = 30 nm | L = 100 nm | L = 1,000 nm | No isotopes |
| --- | --- | --- | --- | --- | --- | --- |
| 100 | 0.430 | 0.417 | 0.425 | 0.428 | 0.430 | 0.434 |
| 300 | 0.433 | 0.430 | 0.432 | 0.433 | 0.433 | 0.434 |
| 600 | 0.371 | 0.370 | 0.371 | 0.371 | 0.371 | 0.371 |

#### Convergence

At 300 K, as means over directions in W/(m K):

| Run | Wave vectors | Range of the constants (Å) | As particles | Between branches | Total |
| --- | --- | --- | --- | --- | --- |
| Main | 75 | 6.71 | 0.046 | 0.387 | 0.433 |
| Coarser mesh | 32 | 6.71 | 0.037 | 0.390 | 0.428 |
| Coarser mesh and shorter range | 32 | 5.50 | 0.038 | 0.390 | 0.427 |

The bar below also uses the test against r²SCAN+rVV10 that was made for the thermal expansion, in which the potential's harmonic forces were 0.99 times DFT's, and its anharmonic ones 1.02 times.

The runs' differences give an error bar on the mean at 300 K. Where the finer mesh gives more, what a mesh misses is taken to go as its spacing. The particle part goes as the harmonic constants to the power 3.5, over the square of the cubic ones, and the coherence roughly as the root of the harmonic ones. Scaling each set to match DFT's forces gives the last two rows.

| Source | Arithmetic | Change (W/(m K)) |
| --- | --- | --- |
| Mesh, carried on to an endless one | (0.433 − 0.428)/(∛(75/32) − 1) | 0.015 |
| Range of the constants | 0.427 − 0.428 | −0.001 |
| The potential against DFT, in the particle part | 0.046 × (1.02²/0.99^3.5 − 1) | 0.004 |
| The potential against DFT, in the coherence | 0.387 × (1/√0.99 − 1) | 0.002 |

The root of the sum of their squares is 0.016 W/(m K).

A finite mesh misses the longest sound waves, and relaxation times treat collisions that keep the crystal momentum as if they resisted the flow. Both tend to make the value too low, and leaving out four-phonon scattering and defects makes it too high.

### The polymorph's values

At 300 K the mean is 0.433 ± 0.016 W/(m K). That bar is the mean's alone, and covers the mesh and the range of the third-order constants, and the potential's difference from DFT. It doesn't cover the harmonic supercell's size, four-phonon scattering, the shift of frequencies with temperature or defects, which may matter more.

At 300 K S1112 conducts 0.416, 0.483 and 0.409 W/(m K) along its conventional axes a, b and c. Half of its particle part comes from mean free paths under 0.41 nm, and grains of 30 nm would bring the mean down to 0.432 W/(m K).

In S1112 the modes' widths at 300 K average 21% of their frequencies, counting none as over 100%, and modes wider than their frequency hold 1.3% of the heat capacity. The theory takes the widths to be small, so the value is far rougher than its bar. In S1112 78% of the rms force at 300 K isn't harmonic, so its values at that temperature and above are rough. For Rb in S1112 60% of the rms force isn't harmonic at 100 K, so that element's motion is rough from there. No separate long-range electric term is added to the phonons, so the splitting of longitudinal from transverse optical modes is missing at Γ and rough near it. The values are for a perfect crystal, and assume that the phase survives at each temperature.

The terms between branches here have Lorentzian lines, which overstate the pairs of modes that lie far apart in frequency. A rough test took the modes as damped oscillators instead, with 16 wave vectors, a small supercell and the widths found before. At 300 K it lowers the mean conductivity of S1112 by 7%, or 8% in the worst direction. So the values with Lorentzians are probably too high by about that much, which their bars don't cover.

Further known sources of error: the Lorentzian lines, which overstate the terms between branches.

## Powder patterns and thermal motion of polymorph S1112

DFT here is VASP in r²SCAN+rVV10.

The phonons here are calculated in the learned interatomic potential that was used for the structure search.

A powder pattern is how a laboratory would recognise the phase. The lines' places follow from the cell by Bragg's law, λ = 2d sin θ, and their strengths from the structure factor F = Σ f·exp(−2π² g·U·g)·exp(2πi g·r), summed over the atoms. Here g is the reciprocal vector of length 1/d, r an atom's place, U its tensor of mean square displacements, and f its scattering strength. For X-rays f starts at the atomic number and falls with sin θ/λ, and for neutrons it's a fixed length, which doesn't grow with the atomic number. Both come from standard tables for neutral, natural atoms. The wavelength is set to λ = 1.5406 Å (copper Kα₁) throughout.

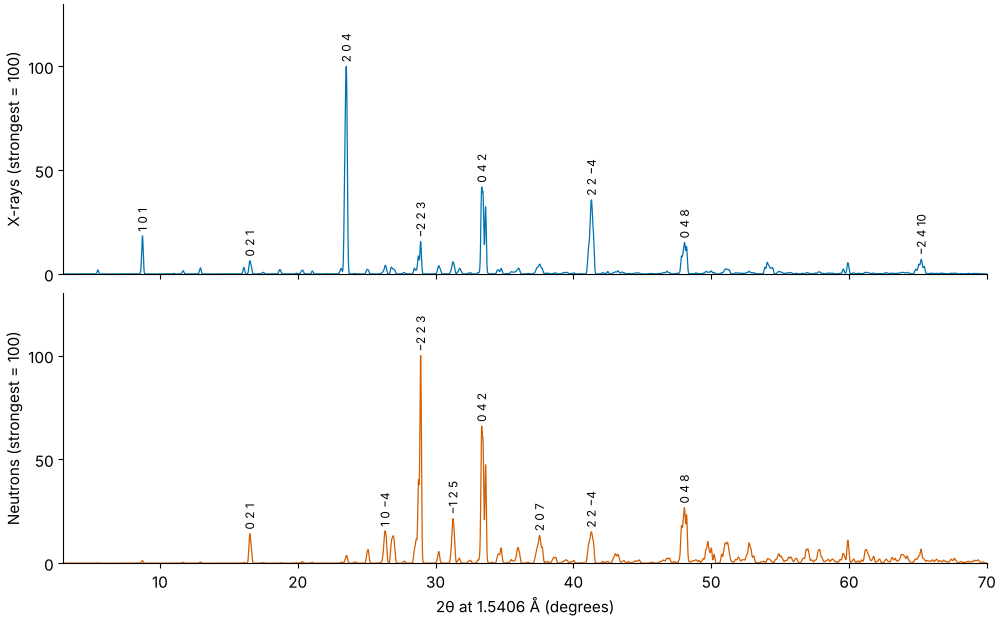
The calculated powder pattern of S1112, for X-rays (top) and neutrons (bottom). Lines are given a full width of 0.12°, and some strong peaks are labelled, in the conventional cell of S1112, by the reflection that adds the most at their top.

### Polymorph S1112

DFT's static cell, in P1, has a = 10.579, b = 10.651 and c = 17.565 Å, with α = 72.5°, β = 72.6° and γ = 89.8°. The thermal strain comes from the learned potential's phonons in twelve strained cells. To first order it is the elastic compliance times Σ E·γ/V, where E is a mode's energy with its zero-point part, γ its Grüneisen tensor and V the volume. At 300 K that gives 0.68%, 0.85% and 0.98% along a, b and c. The cell then has a = 10.651, b = 10.742 and c = 17.737 Å, with α = 72.7°, β = 72.5° and γ = 90.3°, which is 2.5% larger in volume. The fractional coordinates are left as DFT's.

#### Thermal motion

An atom of mass m has U = Σ E·e·e*/(m·ω²), averaged over the mesh's wave vectors and summed over the branches, where E is a mode's energy with its zero-point part and e the atom's part of its eigenvector. These come from the learned potential's harmonic phonons, on a mesh of 8×8×4. A finite mesh misses a little of the longest waves' motion. At 300 K the distinct sites have the following, in Å², with B = 8π²U for the mean.

| Element and Wyckoff letter | x | y | z | Least U | Middle | Greatest | Mean U | B |
| --- | --- | --- | --- | --- | --- | --- | --- | --- |
| Cl a | 0.2502 | 0.8648 | 0.8271 | 0.0156 | 0.0306 | 0.0796 | 0.0419 | 3.31 |
| Cl a | 0.8972 | 0.8408 | 0.8113 | 0.0161 | 0.0458 | 0.0621 | 0.0413 | 3.26 |
| Cl a | 0.9711 | 0.0168 | 0.4881 | 0.0164 | 0.0292 | 0.0486 | 0.0314 | 2.48 |
| Cl a | 0.5426 | 0.9560 | 0.4857 | 0.0157 | 0.0362 | 0.0713 | 0.0411 | 3.24 |
| Cl a | 0.6648 | 0.3936 | 0.6756 | 0.0135 | 0.0336 | 0.0628 | 0.0367 | 2.89 |
| Cl a | 0.6698 | 0.9350 | 0.6824 | 0.0139 | 0.0401 | 0.0589 | 0.0376 | 2.97 |
| Cl a | 0.0362 | 0.3275 | 0.3279 | 0.0143 | 0.0439 | 0.0472 | 0.0351 | 2.77 |
| Cl a | 0.6511 | 0.3257 | 0.3357 | 0.0151 | 0.0445 | 0.0604 | 0.0400 | 3.16 |
| Cl a | 0.8638 | 0.6754 | 0.2860 | 0.0159 | 0.0416 | 0.1197 | 0.0591 | 4.66 |
| Cl a | 0.5209 | 0.8085 | 0.9389 | 0.0152 | 0.0320 | 0.1075 | 0.0516 | 4.07 |
| Cl a | 0.9319 | 0.1727 | 0.6595 | 0.0159 | 0.0344 | 0.0462 | 0.0322 | 2.54 |
| Cl a | 0.4200 | 0.2024 | 0.6100 | 0.0145 | 0.0440 | 0.0704 | 0.0430 | 3.39 |
| Cl a | 0.6729 | 0.1911 | 0.1496 | 0.0147 | 0.0332 | 0.0687 | 0.0389 | 3.07 |
| Cl a | 0.1872 | 0.1887 | 0.1540 | 0.0153 | 0.0417 | 0.0469 | 0.0346 | 2.73 |
| Cl a | 0.3283 | 0.2787 | 0.8182 | 0.0151 | 0.0354 | 0.0909 | 0.0471 | 3.72 |
| Cl a | 0.8580 | 0.3486 | 0.8177 | 0.0151 | 0.0391 | 0.0492 | 0.0345 | 2.72 |
| Cl a | 0.9858 | 0.6938 | 0.0368 | 0.0156 | 0.0354 | 0.2954 | 0.1155 | 9.12 |
| Cl a | 0.0027 | 0.2879 | 0.9899 | 0.0137 | 0.0500 | 0.0582 | 0.0407 | 3.21 |
| Cl a | 0.4047 | 0.6428 | 0.6998 | 0.0151 | 0.0464 | 0.0570 | 0.0395 | 3.12 |
| Cl a | 0.8980 | 0.6763 | 0.6496 | 0.0145 | 0.0636 | 0.0713 | 0.0498 | 3.93 |
| Cl a | 0.1774 | 0.9171 | 0.6175 | 0.0135 | 0.0357 | 0.0616 | 0.0369 | 2.92 |
| Cl a | 0.8576 | 0.0522 | 0.3041 | 0.0152 | 0.0317 | 0.0382 | 0.0284 | 2.24 |
| Cl a | 0.3008 | 0.5123 | 0.9602 | 0.0152 | 0.0536 | 0.0661 | 0.0450 | 3.55 |
| Cl a | 0.7223 | 0.5002 | 0.9760 | 0.0133 | 0.0489 | 0.0762 | 0.0461 | 3.64 |
| Cl a | 0.9570 | 0.4959 | 0.4931 | 0.0144 | 0.0415 | 0.0499 | 0.0353 | 2.79 |
| Cl a | 0.5509 | 0.5689 | 0.4947 | 0.0158 | 0.0288 | 0.0781 | 0.0409 | 3.23 |
| Cl a | 0.5953 | 0.6545 | 0.1542 | 0.0158 | 0.0470 | 0.0735 | 0.0454 | 3.59 |
| Cl a | 0.2496 | 0.6493 | 0.1465 | 0.0151 | 0.0321 | 0.0706 | 0.0393 | 3.10 |
| Cl a | 0.3342 | 0.1438 | 0.3302 | 0.0155 | 0.0363 | 0.0545 | 0.0354 | 2.80 |
| Cl a | 0.3169 | 0.5267 | 0.3780 | 0.0156 | 0.0343 | 0.0577 | 0.0359 | 2.83 |
| Cl a | 0.7891 | 0.0216 | 0.9814 | 0.0138 | 0.0475 | 0.0747 | 0.0453 | 3.58 |
| Cl a | 0.2161 | 0.9894 | 0.0130 | 0.0146 | 0.0539 | 0.0592 | 0.0426 | 3.36 |
| Cl a | 0.5152 | 0.2253 | 0.9812 | 0.0140 | 0.0392 | 0.0605 | 0.0379 | 2.99 |
| Cl a | 0.1701 | 0.4505 | 0.6407 | 0.0137 | 0.0541 | 0.0805 | 0.0494 | 3.90 |
| Cl a | 0.5417 | 0.8615 | 0.2971 | 0.0150 | 0.0368 | 0.0786 | 0.0435 | 3.43 |
| Cl a | 0.1459 | 0.8556 | 0.3247 | 0.0150 | 0.0378 | 0.0554 | 0.0361 | 2.85 |
| Ca a | 0.2537 | 0.7521 | 0.9851 | 0.0155 | 0.0159 | 0.0184 | 0.0166 | 1.31 |
| Ca a | 0.5923 | 0.0889 | 0.3222 | 0.0161 | 0.0171 | 0.0180 | 0.0171 | 1.35 |
| Ca a | 0.4223 | 0.4240 | 0.6534 | 0.0144 | 0.0167 | 0.0177 | 0.0163 | 1.28 |
| Ca a | 0.2595 | 0.2519 | 0.9825 | 0.0154 | 0.0174 | 0.0182 | 0.0170 | 1.34 |
| Rb a | 0.2050 | 0.2361 | 0.4991 | 0.0255 | 0.0438 | 0.0558 | 0.0417 | 3.29 |
| Rb a | 0.6268 | 0.1089 | 0.8185 | 0.0273 | 0.0324 | 0.0772 | 0.0456 | 3.60 |
| Rb a | 0.7522 | 0.2426 | 0.5070 | 0.0346 | 0.0442 | 0.0627 | 0.0472 | 3.72 |
| Rb a | 0.7989 | 0.7726 | 0.4718 | 0.0261 | 0.0286 | 0.0550 | 0.0366 | 2.89 |
| Rb a | 0.6112 | 0.5884 | 0.8125 | 0.0359 | 0.0420 | 0.0943 | 0.0574 | 4.53 |
| Rb a | 0.9237 | 0.3860 | 0.1643 | 0.0330 | 0.0472 | 0.0558 | 0.0453 | 3.58 |
| Rb a | 0.0865 | 0.5835 | 0.8184 | 0.0397 | 0.0596 | 0.2258 | 0.1084 | 8.56 |
| Rb a | 0.0732 | 0.1149 | 0.8127 | 0.0275 | 0.0380 | 0.0937 | 0.0531 | 4.19 |
| Rb a | 0.9144 | 0.9566 | 0.1400 | 0.0306 | 0.0548 | 0.0872 | 0.0575 | 4.54 |
| Rb a | 0.2807 | 0.7532 | 0.4820 | 0.0294 | 0.0471 | 0.0587 | 0.0451 | 3.56 |
| Rb a | 0.4166 | 0.9330 | 0.1401 | 0.0282 | 0.0531 | 0.0851 | 0.0554 | 4.38 |
| Rb a | 0.4313 | 0.4001 | 0.1390 | 0.0300 | 0.0310 | 0.0719 | 0.0443 | 3.50 |
| Sr a | 0.7561 | 0.7545 | 0.9862 | 0.0162 | 0.0184 | 0.0218 | 0.0188 | 1.48 |
| Sr a | 0.4164 | 0.9219 | 0.6590 | 0.0150 | 0.0189 | 0.0211 | 0.0183 | 1.45 |
| Sr a | 0.5935 | 0.5908 | 0.3231 | 0.0170 | 0.0174 | 0.0195 | 0.0179 | 1.42 |
| Sr a | 0.1013 | 0.5931 | 0.3168 | 0.0160 | 0.0171 | 0.0201 | 0.0177 | 1.40 |
| Cd a | 0.9195 | 0.4285 | 0.6521 | 0.0146 | 0.0164 | 0.0179 | 0.0163 | 1.29 |
| Cd a | 0.0943 | 0.0943 | 0.3210 | 0.0156 | 0.0174 | 0.0184 | 0.0172 | 1.36 |
| Cd a | 0.7593 | 0.2607 | 0.9848 | 0.0145 | 0.0160 | 0.0168 | 0.0158 | 1.24 |
| Cd a | 0.9240 | 0.9217 | 0.6520 | 0.0150 | 0.0173 | 0.0180 | 0.0168 | 1.32 |

| T (K) | Mean U of Cl | Mean U of Ca | Mean U of Rb | Mean U of Sr | Mean U of Cd |
| --- | --- | --- | --- | --- | --- |
| 0 | 0.0052 | 0.0029 | 0.0043 | 0.0022 | 0.0019 |
| 100 | 0.0151 | 0.0064 | 0.0181 | 0.0064 | 0.0058 |
| 200 | 0.0287 | 0.0114 | 0.0356 | 0.0123 | 0.0111 |
| 300 | 0.0426 | 0.0167 | 0.0531 | 0.0182 | 0.0165 |
| 400 | 0.0566 | 0.0221 | 0.0708 | 0.0242 | 0.0219 |
| 600 | 0.0847 | 0.0330 | 0.1060 | 0.0362 | 0.0328 |
| 900 | 0.1269 | 0.0493 | 0.1590 | 0.0542 | 0.0492 |

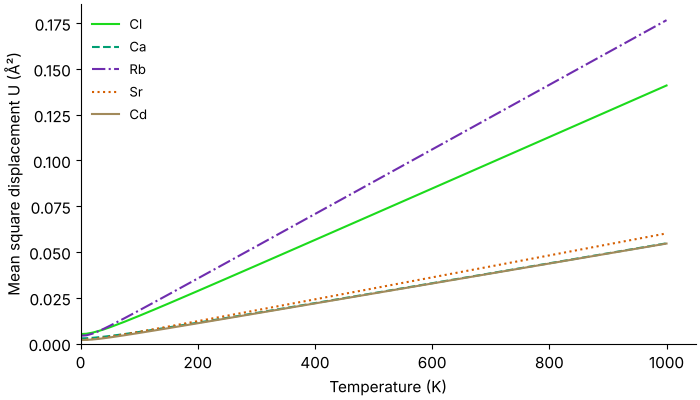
The harmonic mean square displacement along one direction in S1112, averaged over directions and over each element's atoms. What remains at 0 K is zero-point motion.

#### The strongest X-ray line, worked through

For 0 4 2, d = 2.6854 Å, so 2θ = 33.34° and sin θ/λ = 0.1862 per Å. Each element's sum is over its atoms in the calculated cell of 60, and holds their phases and thermal factors.

| Element | f (electrons) | Sum, real part | Imaginary part |
| --- | --- | --- | --- |
| Cl | 12.42 | 24.436 | 0.011 |
| Ca | 14.69 | 3.797 | −0.272 |
| Rb | 30.02 | 9.444 | −0.417 |
| Sr | 30.59 | 3.807 | 0.067 |
| Cd | 39.76 | 3.805 | 0.243 |

Adding f times each sum gives |F| = 910.4 electrons. The line's strength is |F|² times the number of equivalent reflections, 2, times the Lorentz and polarisation factor (1 + cos²2θ)/(sin²θ·cos θ) = 21.5. Neutrons have the same form without the factor 1 + cos²2θ.

#### Lines

From 2θ = 3.1° to 70°, 421 distinct reflections reach 1% of the strongest for X-rays or for neutrons. These are the 150 strongest. Reflections that overlap are listed apart.

| h k l | d (Å) | 2θ (°) | Equivalents | X-ray F (electrons) | X-ray strength (strongest = 100) | Neutron F (fm) | Neutron strength (strongest = 100) |
| --- | --- | --- | --- | --- | --- | --- | --- |
| 0 0 1 | 16.0599 | 5.50 | 2 | 32.8 | 5.2 | 3.5 | 0.3 |
| 0 1 0 | 10.2000 | 8.66 | 2 | 41.2 | 3.3 | 5.0 | 0.3 |
| 0 1 1 | 10.1745 | 8.68 | 2 | 38.2 | 2.8 | 6.1 | 0.4 |
| 1 0 1 | 10.1177 | 8.73 | 2 | 111.1 | 23.7 | 9.5 | 0.9 |
| 1 0 0 | 10.1013 | 8.75 | 2 | 109.4 | 22.8 | 8.7 | 0.8 |
| 1 1 0 | 6.8321 | 12.95 | 2 | 72.6 | 4.6 | 12.3 | 0.7 |
| 0 2 1 | 5.3709 | 16.49 | 2 | 137.6 | 10.0 | 71.2 | 14.8 |
| 0 0 3 | 5.3533 | 16.55 | 2 | 129.0 | 8.7 | 64.6 | 12.1 |
| 2 0 1 | 5.3254 | 16.63 | 2 | 125.4 | 8.2 | 61.6 | 10.9 |
| 1 2 −1 | 3.8429 | 23.13 | 2 | 110.6 | 3.2 | 8.0 | 0.1 |
| 0 2 −2 | 3.7995 | 23.39 | 2 | 510.7 | 66.8 | 11.9 | 0.2 |
| 2 −2 0 | 3.7904 | 23.45 | 2 | 535.9 | 73.2 | 29.1 | 1.2 |
| 0 2 4 | 3.7837 | 23.49 | 2 | 534.5 | 72.6 | 25.1 | 0.9 |
| 2 0 4 | 3.7806 | 23.51 | 2 | 552.0 | 77.3 | 39.5 | 2.3 |
| 2 2 2 | 3.7729 | 23.56 | 2 | 533.9 | 72.0 | 29.0 | 1.2 |
| 2 0 −2 | 3.7703 | 23.58 | 2 | 559.4 | 78.9 | 46.6 | 3.2 |
| 1 −1 4 | 3.5553 | 25.03 | 2 | 98.8 | 2.2 | 58.0 | 4.4 |
| −1 1 4 | 3.5410 | 25.13 | 2 | 95.2 | 2.0 | 67.0 | 5.8 |
| 0 3 0 | 3.4000 | 26.19 | 2 | 110.9 | 2.5 | 59.4 | 4.2 |
| 0 1 −4 | 3.3911 | 26.26 | 2 | 50.8 | 0.5 | 47.6 | 2.7 |
| 1 0 5 | 3.3867 | 26.29 | 2 | 81.4 | 1.3 | 82.2 | 8.0 |
| 0 1 5 | 3.3826 | 26.33 | 2 | 115.1 | 2.7 | 59.1 | 4.1 |
| 1 0 −4 | 3.3812 | 26.34 | 2 | 147.0 | 4.3 | 91.1 | 9.8 |
| 3 0 3 | 3.3726 | 26.41 | 2 | 163.5 | 5.3 | 100.9 | 11.9 |
| 3 0 0 | 3.3671 | 26.45 | 2 | 73.7 | 1.1 | 77.6 | 7.0 |
| 1 −3 0 | 3.3283 | 26.76 | 2 | 158.4 | 4.8 | 88.0 | 8.8 |
| −1 3 2 | 3.3218 | 26.82 | 2 | 126.2 | 3.1 | 64.5 | 4.7 |
| 1 3 1 | 3.3182 | 26.85 | 2 | 76.4 | 1.1 | 57.0 | 3.7 |
| 1 3 3 | 3.3141 | 26.88 | 2 | 77.1 | 1.1 | 82.5 | 7.7 |
| 3 −1 2 | 3.3060 | 26.95 | 2 | 106.1 | 2.1 | 94.9 | 10.1 |
| 3 −1 0 | 3.3008 | 26.99 | 2 | 40.3 | 0.3 | 51.1 | 2.9 |
| 3 1 1 | 3.2938 | 27.05 | 2 | 120.6 | 2.7 | 73.5 | 6.0 |
| 1 −3 1 | 3.1353 | 28.44 | 2 | 159.7 | 4.3 | 84.7 | 7.3 |
| 1 3 0 | 3.1259 | 28.53 | 2 | 82.5 | 1.1 | 72.6 | 5.3 |
| 1 3 4 | 3.1190 | 28.60 | 2 | 65.7 | 0.7 | 81.9 | 6.7 |
| 3 −1 3 | 3.1162 | 28.62 | 2 | 103.3 | 1.8 | 93.8 | 8.8 |
| 3 1 4 | 3.1059 | 28.72 | 2 | 138.5 | 3.2 | 59.6 | 3.5 |
| 3 1 0 | 3.1031 | 28.75 | 2 | 168.2 | 4.7 | 98.6 | 9.7 |
| 2 −2 3 | 3.1006 | 28.77 | 2 | 280.4 | 13.0 | 232.8 | 53.9 |
| −2 2 3 | 3.0864 | 28.91 | 2 | 308.1 | 15.6 | 252.8 | 63.0 |
| 2 2 −1 | 3.0854 | 28.92 | 2 | 281.4 | 13.0 | 238.2 | 55.9 |
| 2 2 5 | 3.0825 | 28.94 | 2 | 299.6 | 14.7 | 245.5 | 59.2 |
| 3 −2 0 | 2.9542 | 30.23 | 2 | 132.8 | 2.6 | 29.9 | 0.8 |
| −1 1 5 | 2.9523 | 30.25 | 2 | 92.8 | 1.3 | 62.8 | 3.6 |
| 3 2 2 | 2.9430 | 30.35 | 2 | 153.2 | 3.5 | 30.6 | 0.8 |
| 1 −2 4 | 2.8718 | 31.12 | 2 | 59.9 | 0.5 | 55.6 | 2.6 |
| 1 2 −3 | 2.8646 | 31.20 | 2 | 142.5 | 2.8 | 91.0 | 7.1 |
| 3 −2 2 | 2.8636 | 31.21 | 2 | 140.8 | 2.8 | 81.0 | 5.6 |
| −1 2 5 | 2.8582 | 31.27 | 2 | 175.1 | 4.2 | 101.1 | 8.7 |
| 1 2 6 | 2.8578 | 31.27 | 2 | 103.4 | 1.5 | 81.8 | 5.7 |
| −3 2 1 | 2.8568 | 31.29 | 2 | 93.1 | 1.2 | 82.1 | 5.7 |
| 3 2 1 | 2.8489 | 31.37 | 2 | 103.6 | 1.5 | 79.8 | 5.4 |
| 3 2 4 | 2.8488 | 31.38 | 2 | 174.0 | 4.2 | 106.6 | 9.6 |
| 3 0 5 | 2.8116 | 31.80 | 2 | 142.5 | 2.7 | 26.4 | 0.6 |
| 2 3 0 | 2.6941 | 33.23 | 2 | 130.9 | 2.1 | 64.4 | 3.1 |
| 0 4 2 | 2.6854 | 33.34 | 2 | 910.4 | 100.0 | 364.1 | 100.0 |
| 0 0 6 | 2.6767 | 33.45 | 2 | 883.6 | 93.5 | 347.5 | 90.5 |
| 4 0 2 | 2.6627 | 33.63 | 2 | 850.8 | 85.7 | 329.5 | 80.6 |
| 1 3 −2 | 2.5938 | 34.55 | 2 | 43.4 | 0.2 | 73.2 | 3.8 |
| 3 1 6 | 2.5812 | 34.73 | 2 | 132.0 | 1.9 | 76.1 | 4.0 |
| −3 1 3 | 2.5788 | 34.76 | 2 | 69.9 | 0.5 | 62.4 | 2.7 |
| 3 1 −2 | 2.5780 | 34.77 | 2 | 153.7 | 2.6 | 64.9 | 2.9 |
| 2 −3 3 | 2.5036 | 35.84 | 2 | 137.7 | 2.0 | 70.1 | 3.2 |
| 3 −2 4 | 2.4973 | 35.93 | 2 | 77.2 | 0.6 | 68.5 | 3.1 |
| 2 3 −1 | 2.4926 | 36.00 | 2 | 154.7 | 2.4 | 78.7 | 4.1 |
| −2 4 1 | 2.4023 | 37.40 | 2 | 164.8 | 2.5 | 89.8 | 4.9 |
| 0 2 −5 | 2.3996 | 37.45 | 2 | 140.9 | 1.9 | 66.3 | 2.7 |
| 0 4 5 | 2.3964 | 37.50 | 2 | 154.4 | 2.2 | 82.6 | 4.1 |
| 2 0 7 | 2.3942 | 37.54 | 2 | 178.4 | 3.0 | 100.9 | 6.2 |
| 2 4 3 | 2.3934 | 37.55 | 2 | 164.8 | 2.5 | 88.5 | 4.7 |
| 4 −2 1 | 2.3900 | 37.60 | 2 | 149.6 | 2.1 | 72.1 | 3.1 |
| 2 0 −5 | 2.3890 | 37.62 | 2 | 182.8 | 3.1 | 97.3 | 5.7 |
| 4 0 5 | 2.3867 | 37.66 | 2 | 156.4 | 2.3 | 78.4 | 3.7 |
| 4 0 −1 | 2.3815 | 37.74 | 2 | 202.0 | 3.8 | 110.9 | 7.4 |
| 4 2 3 | 2.3812 | 37.75 | 2 | 162.9 | 2.4 | 81.0 | 3.9 |
| 1 3 −3 | 2.3349 | 38.53 | 2 | 52.9 | 0.2 | 68.0 | 2.7 |
| −3 1 4 | 2.3224 | 38.74 | 2 | 74.9 | 0.5 | 67.8 | 2.6 |
| 2 −4 2 | 2.1958 | 41.07 | 2 | 515.3 | 20.2 | 109.7 | 6.2 |
| 2 −2 6 | 2.1915 | 41.16 | 2 | 535.1 | 21.7 | 129.6 | 8.6 |
| −2 4 4 | 2.1877 | 41.23 | 2 | 519.7 | 20.4 | 112.2 | 6.5 |
| 2 4 0 | 2.1870 | 41.25 | 2 | 497.6 | 18.7 | 102.4 | 5.4 |
| 4 −2 4 | 2.1859 | 41.27 | 2 | 493.4 | 18.4 | 97.3 | 4.8 |
| 2 2 −4 | 2.1841 | 41.30 | 2 | 490.2 | 18.1 | 99.4 | 5.0 |
| 2 4 6 | 2.1829 | 41.33 | 2 | 490.0 | 18.0 | 88.8 | 4.0 |
| 2 2 8 | 2.1820 | 41.34 | 2 | 522.7 | 20.5 | 116.0 | 6.9 |
| −2 2 6 | 2.1814 | 41.36 | 2 | 475.3 | 17.0 | 79.2 | 3.2 |
| −4 2 2 | 2.1789 | 41.41 | 2 | 511.6 | 19.6 | 114.7 | 6.7 |
| 4 2 6 | 2.1762 | 41.46 | 2 | 513.4 | 19.7 | 117.1 | 7.0 |
| 4 2 0 | 2.1752 | 41.48 | 2 | 500.9 | 18.7 | 110.8 | 6.2 |
| 0 4 −4 | 1.8997 | 47.84 | 2 | 605.0 | 19.8 | 247.0 | 24.1 |
| 4 −4 0 | 1.8952 | 47.96 | 2 | 594.3 | 19.0 | 235.5 | 21.8 |
| 0 4 8 | 1.8918 | 48.05 | 2 | 633.5 | 21.5 | 263.1 | 27.2 |
| 4 0 8 | 1.8903 | 48.10 | 2 | 563.1 | 16.9 | 208.0 | 17.0 |
| 4 4 4 | 1.8864 | 48.20 | 2 | 582.7 | 18.0 | 233.0 | 21.2 |
| 4 0 −4 | 1.8852 | 48.24 | 2 | 568.0 | 17.1 | 221.2 | 19.1 |
| 3 0 9 | 1.8358 | 49.62 | 2 | 170.2 | 1.4 | 116.6 | 5.1 |
| 3 0 −6 | 1.8314 | 49.75 | 2 | 119.2 | 0.7 | 126.7 | 5.9 |
| 5 0 7 | 1.8313 | 49.75 | 2 | 119.9 | 0.7 | 127.1 | 6.0 |
| 3 −5 0 | 1.8309 | 49.76 | 2 | 85.0 | 0.4 | 83.8 | 2.6 |
| −3 5 2 | 1.8288 | 49.82 | 2 | 64.4 | 0.2 | 90.5 | 3.0 |
| 5 0 −2 | 1.8269 | 49.88 | 2 | 170.7 | 1.4 | 124.4 | 5.7 |
| 5 −3 2 | 1.8235 | 49.98 | 2 | 112.2 | 0.6 | 87.0 | 2.8 |
| 3 5 3 | 1.8229 | 49.99 | 2 | 110.1 | 0.6 | 94.0 | 3.2 |
| 5 −3 0 | 1.8217 | 50.03 | 2 | 170.5 | 1.4 | 110.7 | 4.5 |
| 5 3 5 | 1.8153 | 50.22 | 2 | 99.0 | 0.5 | 101.3 | 3.7 |
| 5 3 3 | 1.8152 | 50.22 | 2 | 111.6 | 0.6 | 96.4 | 3.4 |
| 1 −4 5 | 1.7975 | 50.75 | 2 | 183.6 | 1.6 | 102.9 | 3.8 |
| 3 −5 1 | 1.7972 | 50.76 | 2 | 60.1 | 0.2 | 97.1 | 3.4 |
| 2 −4 5 | 1.7923 | 50.91 | 2 | 190.8 | 1.7 | 109.9 | 4.3 |
| 5 −3 3 | 1.7901 | 50.97 | 2 | 124.0 | 0.7 | 93.7 | 3.1 |
| 3 5 2 | 1.7890 | 51.01 | 2 | 150.7 | 1.1 | 110.6 | 4.3 |
| 2 4 −3 | 1.7864 | 51.09 | 2 | 194.9 | 1.8 | 104.6 | 3.9 |
| −4 4 3 | 1.7838 | 51.17 | 2 | 189.7 | 1.7 | 103.8 | 3.8 |
| 4 1 −4 | 1.7836 | 51.17 | 2 | 125.3 | 0.7 | 89.8 | 2.9 |
| −2 4 7 | 1.7835 | 51.18 | 2 | 166.2 | 1.3 | 88.8 | 2.8 |
| 2 4 9 | 1.7819 | 51.22 | 2 | 159.6 | 1.2 | 90.6 | 2.9 |
| 3 2 10 | 1.7340 | 52.75 | 2 | 115.8 | 0.6 | 117.2 | 4.6 |
| −3 2 7 | 1.7328 | 52.79 | 2 | 66.5 | 0.2 | 97.6 | 3.2 |
| −5 2 3 | 1.7306 | 52.86 | 2 | 99.7 | 0.4 | 89.7 | 2.7 |
| 5 2 8 | 1.7301 | 52.88 | 2 | 83.0 | 0.3 | 102.1 | 3.5 |
| 5 2 −1 | 1.7286 | 52.92 | 2 | 86.8 | 0.3 | 94.5 | 3.0 |
| 0 6 0 | 1.7000 | 53.89 | 2 | 293.3 | 3.5 | 16.3 | 0.1 |
| −2 6 2 | 1.6994 | 53.91 | 2 | 341.2 | 4.8 | 27.4 | 0.2 |
| 0 6 6 | 1.6957 | 54.03 | 2 | 310.3 | 3.9 | 5.0 | 0.0 |
| 0 2 −8 | 1.6955 | 54.04 | 2 | 285.1 | 3.3 | 25.0 | 0.2 |
| 2 6 4 | 1.6946 | 54.07 | 2 | 343.8 | 4.8 | 38.0 | 0.5 |
| 2 0 10 | 1.6934 | 54.12 | 2 | 337.3 | 4.6 | 28.2 | 0.3 |
| 0 2 10 | 1.6913 | 54.19 | 2 | 303.6 | 3.8 | 10.2 | 0.0 |
| 2 0 −8 | 1.6906 | 54.21 | 2 | 349.3 | 5.0 | 49.5 | 0.8 |
| 6 −2 2 | 1.6878 | 54.31 | 2 | 303.7 | 3.7 | 29.5 | 0.3 |
| 6 0 6 | 1.6863 | 54.36 | 2 | 323.0 | 4.2 | 32.5 | 0.3 |
| 6 0 0 | 1.6836 | 54.46 | 2 | 313.0 | 3.9 | 23.5 | 0.2 |
| 6 2 4 | 1.6831 | 54.47 | 2 | 292.8 | 3.4 | 16.0 | 0.1 |
| 2 −2 9 | 1.6175 | 56.88 | 2 | 29.1 | 0.0 | 94.2 | 2.6 |
| −2 6 5 | 1.6175 | 56.88 | 2 | 35.1 | 0.0 | 108.2 | 3.5 |
| 2 6 7 | 1.6142 | 57.01 | 2 | 43.3 | 0.1 | 106.8 | 3.4 |
| 5 3 −1 | 1.5879 | 58.04 | 2 | 101.0 | 0.4 | 97.9 | 2.8 |
| 4 −4 6 | 1.5503 | 59.59 | 2 | 411.6 | 5.6 | 142.9 | 5.7 |
| −4 4 6 | 1.5432 | 59.89 | 2 | 434.6 | 6.1 | 169.8 | 7.9 |
| 4 4 −2 | 1.5427 | 59.91 | 2 | 399.4 | 5.2 | 144.6 | 5.8 |
| 4 4 10 | 1.5412 | 59.97 | 2 | 424.6 | 5.8 | 155.1 | 6.6 |
| 3 −6 2 | 1.5144 | 61.15 | 2 | 81.5 | 0.2 | 98.6 | 2.6 |
| 5 4 9 | 1.5087 | 61.40 | 2 | 88.0 | 0.2 | 105.6 | 3.0 |
| 2 −6 4 | 1.4378 | 64.79 | 2 | 330.4 | 3.0 | 86.2 | 1.8 |
| 6 −4 4 | 1.4318 | 65.10 | 2 | 310.6 | 2.6 | 74.1 | 1.3 |
| 6 −2 8 | 1.4302 | 65.18 | 2 | 316.3 | 2.7 | 81.8 | 1.6 |
| 2 6 10 | 1.4298 | 65.20 | 2 | 335.7 | 3.0 | 86.7 | 1.8 |
| −2 4 10 | 1.4291 | 65.23 | 2 | 344.3 | 3.2 | 99.2 | 2.4 |
| 2 4 12 | 1.4289 | 65.24 | 2 | 318.8 | 2.7 | 64.7 | 1.0 |
| 5 −4 7 | 1.3882 | 67.41 | 2 | 191.6 | 0.9 | 106.6 | 2.6 |

### Limits

As a test, six supercells were drawn from the harmonic phonons' own distribution of displacements, with zero-point motion. This is the rms force that the harmonic constants miss in them, as a share of the whole, at the first of 100, 300 and 600 K where it passes 40%. A large share need not shift an element's mean frequency much.

| T (K) | All atoms of S1112 | Cl | Ca | Rb | Sr | Cd |
| --- | --- | --- | --- | --- | --- | --- |
| 100 | 34% | 33% | 20% | 60% | 19% | 26% |
| 300 | 78% | 76% | 30% | 92% | 32% | 37% |

Texture, absorption, anomalous scattering and diffuse scattering are left out. Neutrons are strongly absorbed by natural Cd, and that absorption is left out. In S1112 78% of the rms force at 300 K isn't harmonic, so its values at that temperature and above are rough. For Rb in S1112 60% of the rms force isn't harmonic at 100 K, so that element's motion is rough from there. No separate long-range electric term is added to the phonons, so the splitting of longitudinal from transverse optical modes is missing at Γ and rough near it.

## Local structure and the atoms' vibrations of polymorph S1112

The phonons here are calculated in the learned interatomic potential that was used for the structure search.

Total scattering and X-ray absorption fine structure see distances between atoms, blurred by vibration. Neighbours tend to move together, so the blur is less than their separate motions would give. For two atoms joined by the unit vector d, the mean square relative displacement is σ² = d·U₁·d + d·U₂·d − 2⟨(d·u₁)(d·u₂)⟩, where U is an atom's own mean square displacement and the last term is summed over all the phonons with their phases.

### Polymorph S1112

The phonons are the learned potential's, from a supercell of 300 atoms and a mesh of 8×8×4 wave vectors. Distances are those of its static structure, with no thermal expansion.

#### Near contacts

Each row is a set of contacts that symmetry makes equal, in the first shell of its two elements. Two elements are listed if their shortest distance is within 1.25 times the larger of their nearest-neighbour distances. A shell ends at the widest gap in their distances that begins within 1.35 times the shortest. σ² is in Å². The last column is the share of the two atoms' separate motion at 300 K that their moving together removes.

| Pair | Length (Å) | In the primitive cell | σ² at 20 K | σ² at 100 K | σ² at 200 K | σ² at 300 K | σ² at 450 K | σ² at 600 K | Correlation |
| --- | --- | --- | --- | --- | --- | --- | --- | --- | --- |
| Ca–Cl | 2.674 | 1 | 0.0036 | 0.0040 | 0.0055 | 0.0074 | 0.0105 | 0.0137 | 79% |
| Ca–Cl | 2.678 | 1 | 0.0036 | 0.0040 | 0.0055 | 0.0075 | 0.0106 | 0.0139 | 78% |
| Ca–Cl | 2.681 | 1 | 0.0036 | 0.0040 | 0.0056 | 0.0075 | 0.0107 | 0.0140 | 78% |
| Ca–Cl | 2.681 | 1 | 0.0036 | 0.0040 | 0.0055 | 0.0074 | 0.0105 | 0.0138 | 78% |
| Ca–Cl | 2.685 | 1 | 0.0036 | 0.0040 | 0.0056 | 0.0075 | 0.0107 | 0.0140 | 77% |
| Ca–Cl | 2.685 | 1 | 0.0037 | 0.0042 | 0.0058 | 0.0079 | 0.0112 | 0.0147 | 78% |
| Ca–Cl | 2.691 | 1 | 0.0036 | 0.0041 | 0.0057 | 0.0077 | 0.0109 | 0.0143 | 77% |
| Ca–Cl | 2.692 | 1 | 0.0037 | 0.0041 | 0.0058 | 0.0078 | 0.0111 | 0.0146 | 78% |
| Ca–Cl | 2.697 | 1 | 0.0037 | 0.0043 | 0.0061 | 0.0083 | 0.0119 | 0.0156 | 77% |
| Ca–Cl | 2.699 | 1 | 0.0038 | 0.0043 | 0.0060 | 0.0082 | 0.0118 | 0.0154 | 76% |
| Ca–Cl | 2.704 | 1 | 0.0037 | 0.0042 | 0.0059 | 0.0081 | 0.0115 | 0.0151 | 76% |
| Ca–Cl | 2.712 | 1 | 0.0038 | 0.0044 | 0.0062 | 0.0085 | 0.0121 | 0.0159 | 74% |
| Ca–Cl | 2.712 | 1 | 0.0038 | 0.0044 | 0.0062 | 0.0085 | 0.0122 | 0.0160 | 75% |
| Ca–Cl | 2.713 | 1 | 0.0039 | 0.0045 | 0.0063 | 0.0087 | 0.0125 | 0.0163 | 75% |
| Ca–Cl | 2.714 | 1 | 0.0039 | 0.0045 | 0.0065 | 0.0089 | 0.0127 | 0.0167 | 70% |
| Ca–Cl | 2.719 | 1 | 0.0039 | 0.0046 | 0.0065 | 0.0090 | 0.0129 | 0.0169 | 71% |
| Ca–Cl | 2.720 | 1 | 0.0039 | 0.0046 | 0.0066 | 0.0091 | 0.0131 | 0.0172 | 71% |
| Ca–Cl | 2.721 | 1 | 0.0039 | 0.0045 | 0.0064 | 0.0088 | 0.0126 | 0.0166 | 72% |
| Ca–Cl | 2.741 | 1 | 0.0040 | 0.0048 | 0.0069 | 0.0095 | 0.0137 | 0.0180 | 72% |
| Ca–Cl | 2.745 | 1 | 0.0041 | 0.0049 | 0.0073 | 0.0100 | 0.0145 | 0.0191 | 70% |
| Ca–Cl | 2.751 | 1 | 0.0041 | 0.0050 | 0.0073 | 0.0101 | 0.0146 | 0.0192 | 66% |
| Ca–Cl | 2.753 | 1 | 0.0041 | 0.0049 | 0.0072 | 0.0100 | 0.0144 | 0.0189 | 68% |
| Ca–Cl | 2.761 | 1 | 0.0044 | 0.0053 | 0.0078 | 0.0109 | 0.0158 | 0.0208 | 69% |
| Ca–Cl | 2.773 | 1 | 0.0045 | 0.0055 | 0.0082 | 0.0115 | 0.0166 | 0.0219 | 67% |
| Rb–Cl | 3.158 | 1 | 0.0049 | 0.0070 | 0.0117 | 0.0170 | 0.0250 | 0.0331 | 73% |
| Rb–Cl | 3.200 | 1 | 0.0055 | 0.0083 | 0.0144 | 0.0209 | 0.0309 | 0.0410 | 75% |
| Rb–Cl | 3.205 | 1 | 0.0055 | 0.0088 | 0.0154 | 0.0225 | 0.0333 | 0.0441 | 75% |
| Rb–Cl | 3.209 | 1 | 0.0054 | 0.0083 | 0.0143 | 0.0207 | 0.0307 | 0.0407 | 68% |
| Rb–Cl | 3.215 | 1 | 0.0054 | 0.0082 | 0.0142 | 0.0206 | 0.0305 | 0.0405 | 65% |
| Rb–Cl | 3.219 | 1 | 0.0058 | 0.0093 | 0.0163 | 0.0238 | 0.0353 | 0.0468 | 79% |
| Rb–Cl | 3.221 | 1 | 0.0056 | 0.0087 | 0.0151 | 0.0220 | 0.0326 | 0.0432 | 65% |
| Rb–Cl | 3.240 | 1 | 0.0058 | 0.0091 | 0.0159 | 0.0232 | 0.0343 | 0.0455 | 66% |
| Rb–Cl | 3.250 | 1 | 0.0057 | 0.0091 | 0.0159 | 0.0231 | 0.0343 | 0.0455 | 59% |
| Rb–Cl | 3.258 | 1 | 0.0058 | 0.0093 | 0.0163 | 0.0238 | 0.0353 | 0.0469 | 66% |
| Rb–Cl | 3.262 | 1 | 0.0062 | 0.0104 | 0.0186 | 0.0272 | 0.0404 | 0.0537 | 69% |
| Rb–Cl | 3.264 | 1 | 0.0061 | 0.0099 | 0.0176 | 0.0257 | 0.0382 | 0.0507 | 60% |
| Rb–Cl | 3.266 | 1 | 0.0061 | 0.0101 | 0.0179 | 0.0262 | 0.0389 | 0.0516 | 65% |
| Rb–Cl | 3.274 | 1 | 0.0062 | 0.0103 | 0.0184 | 0.0269 | 0.0400 | 0.0531 | 63% |
| Rb–Cl | 3.274 | 1 | 0.0065 | 0.0114 | 0.0205 | 0.0301 | 0.0447 | 0.0594 | 64% |
| Rb–Cl | 3.280 | 1 | 0.0061 | 0.0100 | 0.0178 | 0.0260 | 0.0386 | 0.0512 | 61% |
| Rb–Cl | 3.283 | 1 | 0.0064 | 0.0107 | 0.0192 | 0.0281 | 0.0418 | 0.0555 | 69% |
| Rb–Cl | 3.289 | 1 | 0.0064 | 0.0110 | 0.0196 | 0.0288 | 0.0427 | 0.0568 | 64% |
| Rb–Cl | 3.295 | 1 | 0.0062 | 0.0102 | 0.0182 | 0.0266 | 0.0395 | 0.0524 | 52% |
| Rb–Cl | 3.296 | 1 | 0.0066 | 0.0114 | 0.0204 | 0.0300 | 0.0445 | 0.0591 | 66% |
| Rb–Cl | 3.303 | 1 | 0.0066 | 0.0116 | 0.0208 | 0.0306 | 0.0454 | 0.0603 | 59% |
| Rb–Cl | 3.304 | 1 | 0.0066 | 0.0113 | 0.0203 | 0.0298 | 0.0443 | 0.0588 | 55% |
| Rb–Cl | 3.307 | 1 | 0.0069 | 0.0123 | 0.0223 | 0.0328 | 0.0487 | 0.0647 | 69% |
| Rb–Cl | 3.320 | 1 | 0.0070 | 0.0131 | 0.0240 | 0.0353 | 0.0525 | 0.0698 | 64% |
| Rb–Cl | 3.322 | 1 | 0.0068 | 0.0121 | 0.0220 | 0.0323 | 0.0480 | 0.0638 | 55% |
| Rb–Cl | 3.326 | 1 | 0.0073 | 0.0146 | 0.0269 | 0.0397 | 0.0591 | 0.0787 | 63% |
| Rb–Cl | 3.329 | 1 | 0.0074 | 0.0143 | 0.0262 | 0.0387 | 0.0576 | 0.0766 | 56% |
| Rb–Cl | 3.336 | 1 | 0.0073 | 0.0135 | 0.0248 | 0.0365 | 0.0543 | 0.0722 | 62% |
| Rb–Cl | 3.340 | 1 | 0.0070 | 0.0131 | 0.0239 | 0.0353 | 0.0524 | 0.0697 | 50% |
| Rb–Cl | 3.342 | 1 | 0.0076 | 0.0150 | 0.0277 | 0.0409 | 0.0609 | 0.0810 | 58% |
| Rb–Cl | 3.342 | 1 | 0.0074 | 0.0142 | 0.0260 | 0.0384 | 0.0571 | 0.0760 | 61% |
| Rb–Cl | 3.343 | 1 | 0.0075 | 0.0143 | 0.0262 | 0.0386 | 0.0575 | 0.0765 | 66% |
| Rb–Cl | 3.343 | 1 | 0.0072 | 0.0133 | 0.0243 | 0.0359 | 0.0533 | 0.0709 | 49% |
| Rb–Cl | 3.344 | 1 | 0.0074 | 0.0140 | 0.0257 | 0.0379 | 0.0563 | 0.0749 | 58% |
| Rb–Cl | 3.346 | 1 | 0.0071 | 0.0130 | 0.0236 | 0.0348 | 0.0518 | 0.0688 | 52% |
| Rb–Cl | 3.352 | 1 | 0.0072 | 0.0132 | 0.0240 | 0.0354 | 0.0526 | 0.0700 | 60% |
| Rb–Cl | 3.357 | 1 | 0.0077 | 0.0144 | 0.0265 | 0.0391 | 0.0583 | 0.0775 | 62% |
| Rb–Cl | 3.358 | 1 | 0.0078 | 0.0152 | 0.0281 | 0.0415 | 0.0619 | 0.0823 | 66% |
| Rb–Cl | 3.362 | 1 | 0.0080 | 0.0156 | 0.0289 | 0.0427 | 0.0636 | 0.0846 | 49% |
| Rb–Cl | 3.368 | 1 | 0.0072 | 0.0135 | 0.0247 | 0.0363 | 0.0541 | 0.0719 | 43% |
| Rb–Cl | 3.368 | 1 | 0.0077 | 0.0150 | 0.0277 | 0.0409 | 0.0610 | 0.0811 | 58% |
| Rb–Cl | 3.375 | 1 | 0.0081 | 0.0171 | 0.0319 | 0.0472 | 0.0704 | 0.0936 | 55% |
| Rb–Cl | 3.378 | 1 | 0.0080 | 0.0159 | 0.0295 | 0.0436 | 0.0649 | 0.0863 | 53% |
| Rb–Cl | 3.379 | 1 | 0.0085 | 0.0181 | 0.0339 | 0.0502 | 0.0749 | 0.0996 | 65% |
| Rb–Cl | 3.384 | 1 | 0.0075 | 0.0146 | 0.0270 | 0.0398 | 0.0592 | 0.0787 | 47% |
| Rb–Cl | 3.386 | 1 | 0.0087 | 0.0188 | 0.0353 | 0.0523 | 0.0780 | 0.1038 | 54% |
| Rb–Cl | 3.401 | 1 | 0.0083 | 0.0177 | 0.0330 | 0.0488 | 0.0728 | 0.0969 | 53% |
| Rb–Cl | 3.410 | 1 | 0.0087 | 0.0187 | 0.0351 | 0.0520 | 0.0776 | 0.1033 | 45% |
| Rb–Cl | 3.420 | 1 | 0.0095 | 0.0219 | 0.0415 | 0.0615 | 0.0918 | 0.1222 | 53% |
| Rb–Cl | 3.431 | 1 | 0.0094 | 0.0215 | 0.0407 | 0.0604 | 0.0902 | 0.1200 | 46% |
| Rb–Cl | 3.440 | 1 | 0.0102 | 0.0246 | 0.0470 | 0.0698 | 0.1042 | 0.1387 | 44% |
| Rb–Cl | 3.445 | 1 | 0.0092 | 0.0208 | 0.0393 | 0.0584 | 0.0871 | 0.1159 | 39% |
| Rb–Cl | 3.445 | 1 | 0.0101 | 0.0238 | 0.0452 | 0.0672 | 0.1003 | 0.1336 | 41% |
| Rb–Cl | 3.448 | 1 | 0.0095 | 0.0224 | 0.0424 | 0.0630 | 0.0940 | 0.1252 | 31% |
| Rb–Cl | 3.452 | 1 | 0.0098 | 0.0236 | 0.0448 | 0.0665 | 0.0993 | 0.1322 | 40% |
| Rb–Cl | 3.474 | 1 | 0.0098 | 0.0229 | 0.0434 | 0.0644 | 0.0962 | 0.1280 | 42% |
| Rb–Cl | 3.476 | 1 | 0.0086 | 0.0202 | 0.0381 | 0.0564 | 0.0842 | 0.1121 | 33% |
| Rb–Cl | 3.483 | 1 | 0.0109 | 0.0270 | 0.0517 | 0.0768 | 0.1148 | 0.1529 | 40% |
| Rb–Cl | 3.485 | 1 | 0.0098 | 0.0229 | 0.0434 | 0.0645 | 0.0963 | 0.1282 | 40% |
| Rb–Cl | 3.486 | 1 | 0.0106 | 0.0264 | 0.0504 | 0.0749 | 0.1119 | 0.1490 | 37% |
| Rb–Cl | 3.487 | 1 | 0.0096 | 0.0232 | 0.0440 | 0.0654 | 0.0976 | 0.1300 | 45% |
| Rb–Cl | 3.487 | 1 | 0.0115 | 0.0313 | 0.0603 | 0.0898 | 0.1343 | 0.1788 | 43% |
| Rb–Cl | 3.489 | 1 | 0.0095 | 0.0222 | 0.0421 | 0.0625 | 0.0933 | 0.1241 | 24% |
| Rb–Cl | 3.491 | 1 | 0.0083 | 0.0184 | 0.0344 | 0.0510 | 0.0760 | 0.1011 | 25% |
| Rb–Cl | 3.511 | 1 | 0.0121 | 0.0325 | 0.0626 | 0.0932 | 0.1394 | 0.1856 | 21% |
| Rb–Cl | 3.518 | 1 | 0.0103 | 0.0261 | 0.0498 | 0.0740 | 0.1106 | 0.1473 | 21% |
| Rb–Cl | 3.521 | 1 | 0.0110 | 0.0275 | 0.0527 | 0.0783 | 0.1170 | 0.1558 | 44% |
| Rb–Cl | 3.530 | 1 | 0.0121 | 0.0329 | 0.0635 | 0.0946 | 0.1415 | 0.1884 | 21% |
| Rb–Cl | 3.539 | 1 | 0.0098 | 0.0245 | 0.0466 | 0.0693 | 0.1035 | 0.1378 | 21% |
| Rb–Cl | 3.543 | 1 | 0.0091 | 0.0209 | 0.0396 | 0.0587 | 0.0876 | 0.1165 | 13% |
| Rb–Cl | 3.553 | 1 | 0.0156 | 0.0481 | 0.0939 | 0.1401 | 0.2098 | 0.2795 | 13% |
| Rb–Cl | 3.603 | 1 | 0.0151 | 0.0467 | 0.0911 | 0.1359 | 0.2034 | 0.2710 | 6% |
| Rb–Cl | 3.612 | 1 | 0.0104 | 0.0270 | 0.0517 | 0.0770 | 0.1150 | 0.1531 | 13% |
| Rb–Cl | 3.612 | 1 | 0.0153 | 0.0474 | 0.0924 | 0.1379 | 0.2064 | 0.2750 | 10% |
| Rb–Cl | 3.633 | 1 | 0.0165 | 0.0525 | 0.1026 | 0.1533 | 0.2295 | 0.3057 | 4% |
| Rb–Cl | 3.634 | 1 | 0.0124 | 0.0340 | 0.0656 | 0.0978 | 0.1463 | 0.1948 | 6% |
| Rb–Cl | 3.634 | 1 | 0.0141 | 0.0413 | 0.0802 | 0.1197 | 0.1791 | 0.2386 | 4% |
| Rb–Cl | 3.643 | 1 | 0.0118 | 0.0322 | 0.0621 | 0.0925 | 0.1383 | 0.1841 | 11% |
| Rb–Cl | 3.654 | 1 | 0.0130 | 0.0379 | 0.0735 | 0.1095 | 0.1638 | 0.2183 | −3% |
| Rb–Cl | 3.671 | 1 | 0.0116 | 0.0325 | 0.0626 | 0.0933 | 0.1395 | 0.1858 | 10% |
| Rb–Cl | 3.672 | 1 | 0.0144 | 0.0437 | 0.0850 | 0.1268 | 0.1898 | 0.2528 | −7% |
| Rb–Cl | 3.687 | 1 | 0.0116 | 0.0324 | 0.0626 | 0.0932 | 0.1393 | 0.1856 | −1% |
| Rb–Cl | 3.691 | 1 | 0.0121 | 0.0350 | 0.0676 | 0.1008 | 0.1507 | 0.2008 | −6% |
| Rb–Cl | 3.695 | 1 | 0.0121 | 0.0334 | 0.0644 | 0.0959 | 0.1434 | 0.1910 | −6% |
| Rb–Cl | 3.696 | 1 | 0.0244 | 0.0919 | 0.1814 | 0.2714 | 0.4066 | 0.5419 | −14% |
| Rb–Cl | 3.759 | 1 | 0.0235 | 0.0867 | 0.1711 | 0.2560 | 0.3836 | 0.5112 | −5% |
| Rb–Cl | 3.785 | 1 | 0.0162 | 0.0520 | 0.1017 | 0.1519 | 0.2274 | 0.3030 | −20% |
| Rb–Cl | 3.801 | 1 | 0.0127 | 0.0366 | 0.0710 | 0.1058 | 0.1582 | 0.2107 | −9% |
| Rb–Cl | 3.806 | 1 | 0.0115 | 0.0319 | 0.0615 | 0.0915 | 0.1368 | 0.1822 | −1% |
| Rb–Cl | 3.822 | 1 | 0.0355 | 0.1458 | 0.2892 | 0.4332 | 0.6494 | 0.8656 | −32% |
| Rb–Cl | 3.825 | 1 | 0.0141 | 0.0425 | 0.0826 | 0.1233 | 0.1845 | 0.2457 | −7% |
| Sr–Cl | 2.795 | 1 | 0.0031 | 0.0035 | 0.0051 | 0.0071 | 0.0102 | 0.0134 | 82% |
| Sr–Cl | 2.796 | 1 | 0.0031 | 0.0035 | 0.0050 | 0.0069 | 0.0100 | 0.0131 | 83% |
| Sr–Cl | 2.801 | 1 | 0.0030 | 0.0035 | 0.0051 | 0.0070 | 0.0100 | 0.0132 | 82% |
| Sr–Cl | 2.801 | 1 | 0.0030 | 0.0036 | 0.0053 | 0.0073 | 0.0105 | 0.0138 | 78% |
| Sr–Cl | 2.802 | 1 | 0.0030 | 0.0035 | 0.0051 | 0.0070 | 0.0101 | 0.0133 | 80% |
| Sr–Cl | 2.804 | 1 | 0.0031 | 0.0036 | 0.0052 | 0.0071 | 0.0103 | 0.0135 | 79% |
| Sr–Cl | 2.818 | 1 | 0.0031 | 0.0036 | 0.0053 | 0.0073 | 0.0105 | 0.0138 | 79% |
| Sr–Cl | 2.822 | 1 | 0.0032 | 0.0039 | 0.0057 | 0.0080 | 0.0115 | 0.0152 | 81% |
| Sr–Cl | 2.826 | 1 | 0.0032 | 0.0038 | 0.0056 | 0.0077 | 0.0112 | 0.0147 | 80% |
| Sr–Cl | 2.827 | 1 | 0.0033 | 0.0039 | 0.0058 | 0.0080 | 0.0116 | 0.0153 | 81% |
| Sr–Cl | 2.827 | 1 | 0.0032 | 0.0039 | 0.0057 | 0.0080 | 0.0115 | 0.0152 | 80% |
| Sr–Cl | 2.835 | 1 | 0.0032 | 0.0039 | 0.0058 | 0.0081 | 0.0117 | 0.0155 | 78% |
| Sr–Cl | 2.835 | 1 | 0.0032 | 0.0038 | 0.0056 | 0.0078 | 0.0112 | 0.0148 | 77% |
| Sr–Cl | 2.836 | 1 | 0.0032 | 0.0039 | 0.0059 | 0.0082 | 0.0118 | 0.0156 | 74% |
| Sr–Cl | 2.839 | 1 | 0.0033 | 0.0040 | 0.0061 | 0.0085 | 0.0123 | 0.0161 | 74% |
| Sr–Cl | 2.839 | 1 | 0.0033 | 0.0039 | 0.0059 | 0.0082 | 0.0119 | 0.0156 | 80% |
| Sr–Cl | 2.840 | 1 | 0.0033 | 0.0040 | 0.0060 | 0.0083 | 0.0120 | 0.0159 | 78% |
| Sr–Cl | 2.841 | 1 | 0.0032 | 0.0040 | 0.0059 | 0.0083 | 0.0120 | 0.0157 | 72% |
| Sr–Cl | 2.841 | 1 | 0.0032 | 0.0039 | 0.0058 | 0.0081 | 0.0118 | 0.0155 | 75% |
| Sr–Cl | 2.842 | 1 | 0.0033 | 0.0039 | 0.0058 | 0.0081 | 0.0117 | 0.0155 | 79% |
| Sr–Cl | 2.844 | 1 | 0.0034 | 0.0041 | 0.0062 | 0.0087 | 0.0125 | 0.0165 | 79% |
| Sr–Cl | 2.851 | 1 | 0.0033 | 0.0040 | 0.0061 | 0.0085 | 0.0123 | 0.0162 | 76% |
| Sr–Cl | 2.863 | 1 | 0.0033 | 0.0042 | 0.0064 | 0.0089 | 0.0130 | 0.0171 | 72% |
| Sr–Cl | 2.887 | 1 | 0.0035 | 0.0045 | 0.0070 | 0.0099 | 0.0145 | 0.0191 | 71% |
| Cd–Cl | 2.536 | 1 | 0.0027 | 0.0032 | 0.0047 | 0.0064 | 0.0092 | 0.0121 | 78% |
| Cd–Cl | 2.556 | 1 | 0.0029 | 0.0035 | 0.0052 | 0.0072 | 0.0104 | 0.0137 | 78% |
| Cd–Cl | 2.558 | 1 | 0.0029 | 0.0035 | 0.0053 | 0.0073 | 0.0106 | 0.0139 | 75% |
| Cd–Cl | 2.570 | 1 | 0.0031 | 0.0038 | 0.0057 | 0.0079 | 0.0115 | 0.0151 | 74% |
| Cd–Cl | 2.572 | 1 | 0.0030 | 0.0037 | 0.0056 | 0.0079 | 0.0114 | 0.0150 | 75% |
| Cd–Cl | 2.577 | 1 | 0.0030 | 0.0038 | 0.0057 | 0.0080 | 0.0116 | 0.0152 | 72% |
| Cd–Cl | 2.583 | 1 | 0.0031 | 0.0038 | 0.0058 | 0.0081 | 0.0118 | 0.0155 | 76% |
| Cd–Cl | 2.585 | 1 | 0.0031 | 0.0040 | 0.0061 | 0.0085 | 0.0123 | 0.0163 | 72% |
| Cd–Cl | 2.588 | 1 | 0.0032 | 0.0040 | 0.0062 | 0.0087 | 0.0127 | 0.0167 | 70% |
| Cd–Cl | 2.598 | 1 | 0.0032 | 0.0041 | 0.0063 | 0.0088 | 0.0128 | 0.0169 | 69% |
| Cd–Cl | 2.616 | 1 | 0.0033 | 0.0044 | 0.0069 | 0.0098 | 0.0143 | 0.0189 | 69% |
| Cd–Cl | 2.616 | 1 | 0.0033 | 0.0043 | 0.0068 | 0.0096 | 0.0140 | 0.0185 | 68% |
| Cd–Cl | 2.622 | 1 | 0.0036 | 0.0049 | 0.0079 | 0.0113 | 0.0165 | 0.0218 | 67% |
| Cd–Cl | 2.623 | 1 | 0.0034 | 0.0045 | 0.0071 | 0.0100 | 0.0146 | 0.0193 | 67% |
| Cd–Cl | 2.626 | 1 | 0.0035 | 0.0047 | 0.0075 | 0.0107 | 0.0157 | 0.0207 | 68% |
| Cd–Cl | 2.629 | 1 | 0.0035 | 0.0049 | 0.0078 | 0.0112 | 0.0163 | 0.0216 | 66% |
| Cd–Cl | 2.635 | 1 | 0.0036 | 0.0050 | 0.0081 | 0.0116 | 0.0170 | 0.0225 | 63% |
| Cd–Cl | 2.643 | 1 | 0.0037 | 0.0050 | 0.0081 | 0.0115 | 0.0169 | 0.0223 | 66% |
| Cd–Cl | 2.647 | 1 | 0.0036 | 0.0049 | 0.0079 | 0.0113 | 0.0165 | 0.0218 | 67% |
| Cd–Cl | 2.652 | 1 | 0.0037 | 0.0051 | 0.0083 | 0.0118 | 0.0173 | 0.0229 | 64% |
| Cd–Cl | 2.655 | 1 | 0.0038 | 0.0053 | 0.0087 | 0.0125 | 0.0184 | 0.0243 | 61% |
| Cd–Cl | 2.686 | 1 | 0.0042 | 0.0064 | 0.0109 | 0.0157 | 0.0232 | 0.0308 | 54% |
| Cd–Cl | 2.690 | 1 | 0.0041 | 0.0062 | 0.0104 | 0.0149 | 0.0220 | 0.0292 | 59% |
| Cd–Cl | 2.715 | 1 | 0.0045 | 0.0071 | 0.0123 | 0.0178 | 0.0263 | 0.0349 | 48% |

Where a shell is narrow, a measurement sees its thermal σ² and the static variance of its lengths added together. By kind, and split at any gap of over 0.2 Å, these are:

| Pair | Contacts in the primitive cell | Mean length (Å) | Static variance (Å²) | Thermal σ² at 20 K (Å²) | At 300 K | Range of lengths (Å) | Range of σ² at 300 K |
| --- | --- | --- | --- | --- | --- | --- | --- |
| Ca–Cl | 24 | 2.713 | 0.0008 | 0.0039 | 0.0087 | 2.674 to 2.773 | 0.0074 to 0.0115 |
| Rb–Cl | 91 | 3.438 | 0.0276 | 0.0096 | 0.0673 | 3.158 to 3.825 | 0.0170 to 0.4332 |
| Sr–Cl | 24 | 2.830 | 0.0005 | 0.0032 | 0.0080 | 2.795 to 2.887 | 0.0069 to 0.0099 |
| Cd–Cl | 24 | 2.616 | 0.0020 | 0.0034 | 0.0104 | 2.536 to 2.715 | 0.0064 to 0.0178 |

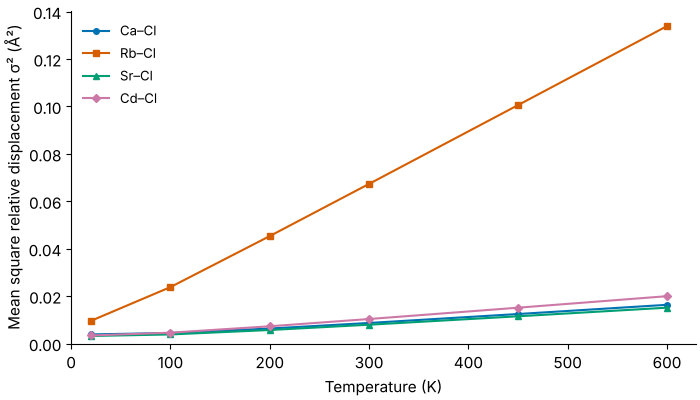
The mean σ² of each kind of near contact in S1112. A stiff bond has a small value that rises slowly.

#### Pair distribution

Every pair within 13.5 Å adds a Gaussian of variance σ² at its distance. With ρᵢⱼ(r) the pairs of two elements per Å and per atom, each counted from both of its atoms, ρ the atoms per Å³ and w an element's weight, G(r) = Σ wᵢ·wⱼ·ρᵢⱼ(r)/(⟨w⟩²·r) − 4πr·ρ. Here ρ = 1/29.596. For X-rays w is taken as the atomic number, and for neutrons it is the natural element's scattering length in pymatgen's table. At 300 K, in 1/Å²:

| r (Å) | X-rays | neutrons |
| --- | --- | --- |
| 1.20 | −0.51 | −0.51 |
| 1.30 | −0.55 | −0.55 |
| 1.40 | −0.59 | −0.59 |
| 1.50 | −0.64 | −0.64 |
| 1.60 | −0.68 | −0.68 |
| 1.70 | −0.72 | −0.72 |
| 1.80 | −0.76 | −0.76 |
| 1.90 | −0.81 | −0.81 |
| 2.00 | −0.85 | −0.85 |
| 2.10 | −0.89 | −0.89 |
| 2.20 | −0.93 | −0.93 |
| 2.30 | −0.96 | −0.97 |
| 2.40 | −0.80 | −0.90 |
| 2.50 | −0.02 | −0.49 |
| 2.60 | 0.86 | 0.17 |
| 2.70 | 1.05 | 0.65 |
| 2.80 | 0.89 | 0.71 |
| 2.90 | 0.04 | −0.05 |
| 3.00 | −0.59 | −0.63 |
| 3.10 | −0.42 | −0.44 |
| 3.20 | −0.03 | −0.04 |
| 3.30 | 0.19 | 0.29 |
| 3.40 | 0.20 | 0.56 |
| 3.50 | 0.16 | 0.97 |
| 3.60 | 0.14 | 1.48 |
| 3.70 | 0.12 | 1.83 |
| 3.80 | 0.03 | 1.78 |
| 3.90 | −0.10 | 1.36 |
| 4.00 | −0.15 | 0.80 |
| 4.10 | −0.07 | 0.28 |
| 4.20 | 0.12 | −0.12 |
| 4.30 | 0.35 | −0.38 |
| 4.40 | 0.52 | −0.55 |
| 4.50 | 0.57 | −0.67 |
| 4.60 | 0.48 | −0.77 |
| 4.70 | 0.27 | −0.88 |
| 4.80 | −0.01 | −0.98 |
| 4.90 | −0.27 | −1.04 |
| 5.00 | −0.34 | −0.98 |
| 5.10 | −0.07 | −0.77 |
| 5.20 | 0.42 | −0.48 |
| 5.30 | 0.66 | −0.23 |
| 5.40 | 0.38 | −0.14 |
| 5.50 | −0.06 | −0.15 |
| 5.60 | −0.25 | −0.09 |
| 5.70 | −0.22 | 0.00 |
| 5.80 | −0.10 | 0.08 |
| 5.90 | 0.05 | 0.25 |
| 6.00 | 0.19 | 0.48 |
| 6.10 | 0.26 | 0.68 |
| 6.20 | 0.25 | 0.80 |
| 6.30 | 0.17 | 0.82 |
| 6.40 | 0.03 | 0.74 |
| 6.50 | −0.17 | 0.55 |
| 6.60 | −0.41 | 0.29 |
| 6.70 | −0.64 | 0.00 |
| 6.80 | −0.85 | −0.27 |
| 6.90 | −1.00 | −0.46 |
| 7.00 | −1.04 | −0.52 |
| 7.10 | −0.93 | −0.44 |
| 7.20 | −0.58 | −0.22 |
| 7.30 | −0.02 | 0.08 |
| 7.40 | 0.55 | 0.35 |
| 7.50 | 0.78 | 0.48 |
| 7.60 | 0.58 | 0.45 |
| 7.70 | 0.20 | 0.37 |
| 7.80 | −0.03 | 0.30 |
| 7.90 | −0.11 | 0.23 |
| 8.00 | −0.19 | 0.08 |

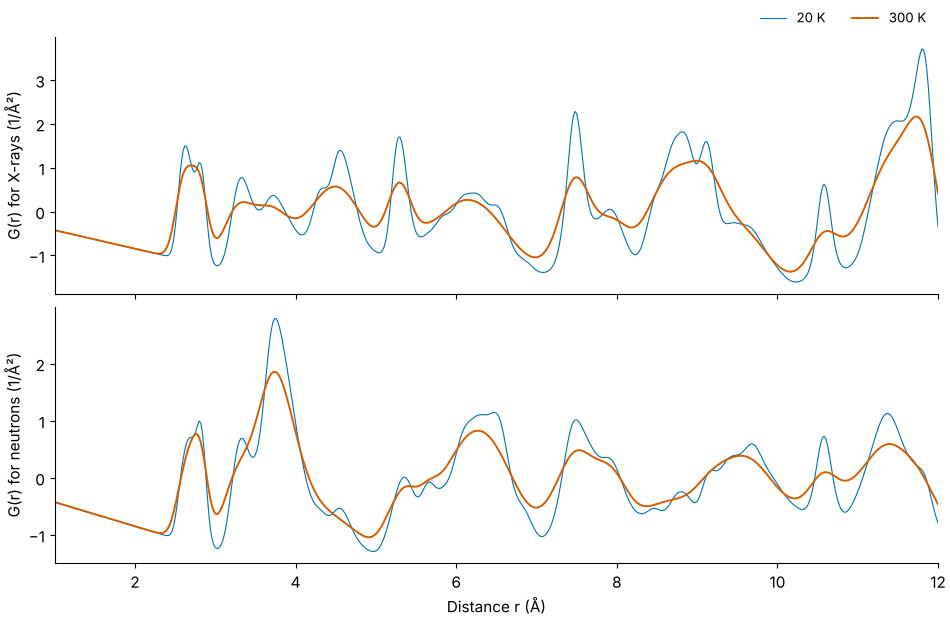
The reduced pair distribution function of S1112 at 20 and 300 K, weighted for X-rays and for neutrons. The peaks' widths come from harmonic vibration alone, with no instrument's blur.

#### Kinetic energies and isotopes

An atom's kinetic energy K is half of its share of every mode's energy, and its mean force constant is its mass times its mean square angular frequency. K exceeds the classical 3kT/2 by an amount that, when hot, goes as the force constant over the mass, so among one element's sites the stiffest draws the heavy isotopes most. Modes too soft to count elsewhere are given their classical energy here. For a nominal isotope one unit heavier than the element's mean mass m, whether or not it has one, ln β = (K/kT − 3/2)/(m + 1), to first order in the mass. For the first site below at 300 K that is (40.590/25.852 − 1.5)/(35.45 + 1) = 1.92×10⁻³. Between two phases at equilibrium the difference of their 1000 ln β is the vibrational part of the fractionation, per thousand. In the heaviest elements the nucleus's size matters more.

| Element | Atoms | Nearest neighbour (Å) | K at 20 K (meV) | K at 300 K | K at 600 K | Force constant (N/m) | 1000 ln β at 300 K | At 600 K |
| --- | --- | --- | --- | --- | --- | --- | --- | --- |
| Cl | 1 | 2.685 | 12.924 | 40.590 | 78.474 | 52 | 1.92 | 0.49 |
| Cl | 1 | 2.583 | 12.769 | 40.555 | 78.457 | 51 | 1.89 | 0.48 |
| Cl | 1 | 2.622 | 13.025 | 40.476 | 78.414 | 48 | 1.80 | 0.46 |
| Cl | 1 | 2.681 | 12.423 | 40.509 | 78.434 | 50 | 1.84 | 0.47 |
| Cl | 1 | 2.598 | 13.198 | 40.655 | 78.508 | 54 | 1.99 | 0.50 |
| Cl | 1 | 2.585 | 12.478 | 40.502 | 78.430 | 49 | 1.83 | 0.46 |
| Cl | 1 | 2.572 | 13.133 | 40.630 | 78.495 | 53 | 1.97 | 0.50 |
| Cl | 1 | 2.692 | 12.532 | 40.493 | 78.425 | 49 | 1.82 | 0.46 |
| Cl | 1 | 2.801 | 12.543 | 40.565 | 78.462 | 51 | 1.90 | 0.48 |
| Cl | 1 | 2.712 | 12.409 | 40.467 | 78.411 | 48 | 1.79 | 0.45 |
| Cl | 1 | 2.686 | 12.733 | 40.353 | 78.351 | 45 | 1.67 | 0.42 |
| Cl | 1 | 2.691 | 12.531 | 40.501 | 78.429 | 49 | 1.83 | 0.46 |
| Cl | 1 | 2.616 | 12.532 | 40.459 | 78.407 | 48 | 1.78 | 0.45 |
| Cl | 1 | 2.647 | 12.458 | 40.405 | 78.379 | 46 | 1.73 | 0.44 |
| Cl | 1 | 2.685 | 12.559 | 40.548 | 78.454 | 51 | 1.88 | 0.48 |
| Cl | 1 | 2.635 | 12.639 | 40.440 | 78.397 | 47 | 1.76 | 0.45 |
| Cl | 1 | 2.713 | 11.928 | 40.410 | 78.383 | 47 | 1.73 | 0.44 |
| Cl | 1 | 2.616 | 12.551 | 40.487 | 78.422 | 49 | 1.81 | 0.46 |
| Cl | 1 | 2.681 | 13.189 | 40.640 | 78.500 | 53 | 1.98 | 0.50 |
| Cl | 1 | 2.626 | 12.191 | 40.400 | 78.377 | 46 | 1.72 | 0.44 |
| Cl | 1 | 2.558 | 13.481 | 40.731 | 78.547 | 56 | 2.07 | 0.53 |
| Cl | 1 | 2.652 | 13.212 | 40.488 | 78.420 | 49 | 1.81 | 0.46 |
| Cl | 1 | 2.699 | 11.848 | 40.363 | 78.359 | 45 | 1.68 | 0.43 |
| Cl | 1 | 2.536 | 13.642 | 40.871 | 78.621 | 60 | 2.22 | 0.56 |
| Cl | 1 | 2.556 | 13.245 | 40.667 | 78.514 | 54 | 2.00 | 0.51 |
| Cl | 1 | 2.678 | 12.836 | 40.575 | 78.467 | 51 | 1.91 | 0.48 |
| Cl | 1 | 2.795 | 12.534 | 40.526 | 78.442 | 50 | 1.86 | 0.47 |
| Cl | 1 | 2.704 | 12.973 | 40.589 | 78.474 | 52 | 1.92 | 0.49 |
| Cl | 1 | 2.643 | 12.103 | 40.296 | 78.323 | 43 | 1.61 | 0.41 |
| Cl | 1 | 2.796 | 13.562 | 40.749 | 78.555 | 56 | 2.09 | 0.53 |
| Cl | 1 | 2.577 | 13.060 | 40.630 | 78.495 | 53 | 1.97 | 0.50 |
| Cl | 1 | 2.697 | 12.962 | 40.589 | 78.474 | 52 | 1.92 | 0.49 |
| Cl | 1 | 2.623 | 12.880 | 40.532 | 78.445 | 50 | 1.86 | 0.47 |
| Cl | 1 | 2.588 | 11.697 | 40.345 | 78.350 | 45 | 1.66 | 0.42 |
| Cl | 1 | 2.674 | 12.927 | 40.600 | 78.480 | 52 | 1.93 | 0.49 |
| Cl | 1 | 2.570 | 12.502 | 40.462 | 78.409 | 48 | 1.79 | 0.45 |
| Ca | 1 | 2.685 | 18.399 | 42.011 | 79.200 | 105 | 3.04 | 0.77 |
| Ca | 1 | 2.674 | 18.067 | 41.885 | 79.135 | 101 | 2.93 | 0.74 |
| Ca | 1 | 2.678 | 18.584 | 42.066 | 79.229 | 107 | 3.10 | 0.79 |
| Ca | 1 | 2.685 | 18.386 | 41.976 | 79.182 | 104 | 3.01 | 0.77 |
| Rb | 1 | 3.158 | 6.507 | 39.200 | 77.768 | 29 | 0.19 | 0.05 |
| Rb | 1 | 3.209 | 6.223 | 39.165 | 77.750 | 26 | 0.17 | 0.04 |
| Rb | 1 | 3.320 | 5.742 | 39.085 | 77.710 | 21 | 0.14 | 0.03 |
| Rb | 1 | 3.250 | 6.381 | 39.168 | 77.752 | 27 | 0.17 | 0.04 |
| Rb | 1 | 3.262 | 5.748 | 39.101 | 77.718 | 22 | 0.14 | 0.04 |
| Rb | 1 | 3.274 | 6.018 | 39.121 | 77.728 | 23 | 0.15 | 0.04 |
| Rb | 1 | 3.307 | 5.025 | 39.012 | 77.673 | 16 | 0.10 | 0.03 |
| Rb | 1 | 3.221 | 6.169 | 39.156 | 77.746 | 26 | 0.17 | 0.04 |
| Rb | 1 | 3.200 | 6.290 | 39.184 | 77.760 | 28 | 0.18 | 0.05 |
| Rb | 1 | 3.280 | 5.856 | 39.101 | 77.718 | 22 | 0.14 | 0.04 |
| Rb | 1 | 3.266 | 5.611 | 39.074 | 77.705 | 20 | 0.13 | 0.03 |
| Rb | 1 | 3.264 | 6.120 | 39.137 | 77.736 | 24 | 0.16 | 0.04 |
| Sr | 1 | 2.795 | 12.222 | 40.337 | 78.344 | 110 | 0.68 | 0.17 |
| Sr | 1 | 2.822 | 12.048 | 40.296 | 78.323 | 107 | 0.66 | 0.17 |
| Sr | 1 | 2.802 | 12.163 | 40.346 | 78.349 | 111 | 0.68 | 0.17 |
| Sr | 1 | 2.796 | 12.087 | 40.309 | 78.330 | 108 | 0.67 | 0.17 |
| Cd | 1 | 2.556 | 9.860 | 39.795 | 78.069 | 92 | 0.35 | 0.09 |
| Cd | 1 | 2.570 | 9.559 | 39.743 | 78.043 | 87 | 0.33 | 0.08 |
| Cd | 1 | 2.536 | 10.083 | 39.857 | 78.100 | 97 | 0.37 | 0.09 |
| Cd | 1 | 2.558 | 9.860 | 39.804 | 78.073 | 92 | 0.35 | 0.09 |

### Limits

As a test, six supercells were drawn from the harmonic phonons' own distribution of displacements, with zero-point motion. This is the rms force that the harmonic constants miss in them, as a share of the whole, at the first of 100, 300 and 600 K where it passes 40%. A large share need not shift an element's mean frequency much.

| T (K) | All atoms of S1112 | Cl | Ca | Rb | Sr | Cd |
| --- | --- | --- | --- | --- | --- | --- |
| 100 | 34% | 33% | 20% | 60% | 19% | 26% |
| 300 | 78% | 76% | 30% | 92% | 32% | 37% |

The motion is harmonic, so the peaks are symmetric. These values have no error bar of their own. In S1112 78% of the rms force at 300 K isn't harmonic, so its values at that temperature and above are rough. For Rb in S1112 60% of the rms force isn't harmonic at 100 K, so that element's motion is rough from there. No separate long-range electric term is added to the phonons, so the splitting of longitudinal from transverse optical modes is missing at Γ and rough near it. The Rb–Cl shell has no clear end, as the next distance after 3.825 Å is 3.921 Å. Neutrons are strongly absorbed by natural Cd, and that absorption is left out.

## Optical properties of Rb3SrCaCdCl9 in polymorph S1112

It is one ordered structure, in space group P1.

#### Set-up

The cell has 60 atoms, and these vectors in Å, which fix the axes x, y and z and all fractional coordinates: a₁ = (10.5788, 0.0005, 0.0001); a₂ = (0.0407, 10.6514, -0.0060); a₃ = (5.2544, 5.2815, 15.9072). The ground state is that of r²SCAN+rVV10 in VASP, at 600 eV on a 2×2×1 mesh, with 488 valence electrons.

```
       N       E                     dE             d eps       ncg     rms          rms(c)
DAV:   1    -0.741816035631E+03   -0.74182E+03   -0.11751E+01  2625   0.928E+00    0.175E+01
DAV:   2    -0.741914339196E+03   -0.98304E-01   -0.14170E+00  3915   0.316E+00    0.365E+01
DAV:   3    -0.741914957207E+03   -0.61801E-03   -0.10014E-01  4320   0.855E-01    0.352E+01
DAV:   4    -0.741918690271E+03   -0.37331E-02   -0.13461E-02  4710   0.309E-01    0.365E+01
DAV:   5    -0.741896150092E+03    0.22540E-01   -0.41597E-01  3630   0.136E+00    0.105E+01
DAV:   6    -0.741906894516E+03   -0.10744E-01   -0.10975E-01  3540   0.683E-01    0.159E+01
DAV:   7    -0.741896075109E+03    0.10819E-01   -0.25634E-02  3480   0.526E-01    0.118E+01
DAV:   8    -0.741894217961E+03    0.18571E-02   -0.21814E-02  3750   0.306E-01    0.746E+00
DAV:   9    -0.741894322045E+03   -0.10408E-03   -0.22914E-03  3615   0.133E-01    0.716E+00
DAV:  10    -0.741893859112E+03    0.46293E-03   -0.17464E-03  3975   0.907E-02    0.474E+00
DAV:  11    -0.741893686184E+03    0.17293E-03   -0.49208E-03  3825   0.104E-01    0.218E+00
DAV:  12    -0.741893448211E+03    0.23797E-03   -0.80822E-04  3405   0.732E-02    0.175E+00
DAV:  13    -0.741893277386E+03    0.17082E-03   -0.23903E-04  3390   0.359E-02    0.160E+00
DAV:  14    -0.741893205914E+03    0.71472E-04   -0.52048E-05  2475   0.202E-02    0.133E+00
DAV:  15    -0.741893114335E+03    0.91580E-04   -0.10080E-04  2505   0.255E-02    0.851E-01
DAV:  16    -0.741893056597E+03    0.57738E-04   -0.85956E-05  2880   0.278E-02    0.688E-01
DAV:  17    -0.741892989814E+03    0.66783E-04   -0.22650E-04  3165   0.390E-02    0.235E-01
DAV:  18    -0.741892993071E+03   -0.32578E-05   -0.27478E-05  1995   0.173E-02
   1 F= -.74189299E+03 E0= -.74189299E+03  d E =-.197850E-17
```

Its density was then held while many empty bands were found on other meshes. ε₂ is the sum of the squared dipoles of all the vertical transitions at each energy, integrated by tetrahedra, and ε₁ follows from it by the Kramers–Kronig relation. This treats electrons and holes as independent, so it has no excitons, no local fields and no transitions that need a phonon. These are the optical run's main settings.

```
ENCUT = 600
NBANDS = 730
ISMEAR = -5
SIGMA = 0.03
METAGGA = R2SCAN
LUSE_VDW = True
BPARAM = 11.95
CPARAM = 0.0093
ICHARG = 11
LOPTICS = True
OMEGAMAX = 120
NEDOS = 12001
CSHIFT = 1e-06
```

#### Convergence

On the 2×2×2 mesh VASP's real part begins with the static tensor:

```
  frequency dependent      REAL DIELECTRIC FUNCTION (independent particle, no local field effects) density-density
     E(ev)        X           Y           Z          XY          YZ          ZX
    0.000000    2.844784    2.854896    2.854794    0.000441   -0.003807   -0.000034
```

On the 3×2×2 mesh VASP's real part begins with the static tensor:

```
  frequency dependent      REAL DIELECTRIC FUNCTION (independent particle, no local field effects) density-density
     E(ev)        X           Y           Z          XY          YZ          ZX
    0.000000    2.850613    2.860095    2.859983    0.000133   -0.004113    0.000007
```

| Mesh | Distinct points | Bands | Complete to (eV) | Least direct gap (eV) | ε₁(0) along x | Along y | Along z | Mean |
| --- | --- | --- | --- | --- | --- | --- | --- | --- |
| 2×2×2 | 8 | 780 | 25.05 | 4.434 | 2.845 | 2.855 | 2.855 | 2.852 |
| 3×2×2 | 8 | 780 | 25.09 | 4.434 | 2.851 | 2.860 | 2.860 | 2.857 |

A run is complete up to its top band's lowest level, measured from the valence top. VASP rounds the number of bands up to suit its processors, so two meshes can have unlike numbers. The finer mesh is the one used from here on. As a check, the static limit was also summed directly from the dipoles at the mesh's points, as ε = 1 + (8π e²/V) Σ w r²/ΔE, where r² is the squared dipole as a mean over x, y and z, with e² = 14.400 eV Å, V = 1792.74 Å³ and w each point's weight with its spins. That gives 2.851, against 2.857 from VASP. Up to 23 eV, where both runs are complete, this sum is 2.777 on the coarser mesh and 2.777 on the finer. The table shows how this sum and the oscillator strengths build up with the transitions' energy.

| Up to (eV) | ε₁(0) so far | Electrons' worth of strength |
| --- | --- | --- |
| 5 | 1.013 | 0.38 |
| 6 | 1.072 | 2.69 |
| 7 | 1.146 | 6.89 |
| 8 | 1.422 | 27.22 |
| 9 | 1.699 | 53.23 |
| 10 | 1.890 | 75.49 |
| 11 | 2.049 | 98.21 |
| 12 | 2.185 | 121.50 |
| 14 | 2.374 | 162.68 |
| 16 | 2.495 | 197.99 |
| 18 | 2.610 | 241.16 |
| 20 | 2.710 | 287.50 |
| 22 | 2.755 | 313.39 |
| 24 | 2.791 | 337.73 |
| 26 | 2.813 | 355.67 |
| 28 | 2.832 | 373.64 |
| 30 | 2.843 | 384.86 |
| all | 2.851 | 396.85 |

A complete set of bands would give about the cell's 488 electrons, so 91 are missing, all in transitions above 25.09 eV. One electron's strength at the energy ΔE adds (4π e² ħ²/mV)/ΔE² = 0.77 eV²/ΔE² to the static permittivity. So the permittivity here is too low, by at most 91 × 0.77/25.09² = 0.11, and by less as far as those transitions lie higher.

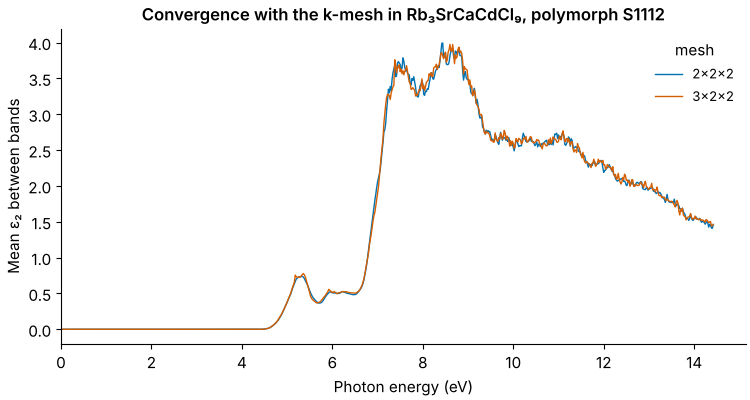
The mean ε₂ of transitions between bands on each k-mesh, as calculated, with no shift and no further smoothing.

#### The gap

The band edges were sought on the finer mesh and in a further run at the held density, at Γ and at the band edges' own points. These are VASP's levels in eV round the gap, where the edges and the least direct gap lie.

```
 k-point     2 :       0.0000    0.0000    0.5000
  band No.  band energies     occupation
    243      -0.3456      2.00000
    244      -0.2736      2.00000
    245       4.1968      0.00000
    246       4.7173      0.00000
 k-point     1 :       0.0000    0.0000    0.0000
  band No.  band energies     occupation
    243      -0.3409      2.00000
    244      -0.2955      2.00000
    245       4.1386      0.00000
    246       4.8569      0.00000
```

So r²SCAN+rVV10 has the valence top at (0, 0, 0.5) and the conduction bottom at Γ, and its gap is 4.1386 − (-0.2736) = 4.412 eV. The least direct gap is 4.434 eV, at Γ.

A semilocal functional tends to make gaps too narrow, so the levels were calculated again in the hybrid HSE06. A gap needs fewer k-points than a spectrum does. It was run at 500 eV on a 2×2×1 mesh, with the band edges' own points added at no weight where the mesh lacks them. r²SCAN was run first with the same settings and no rVV10, to give the starting orbitals and a gap to compare with.

```
 k-point     5 :       0.0000    0.0000    0.5000
  band No.  band energies     occupation
    243      -0.3347      2.00000
    244      -0.2619      2.00000
    245       4.2270      0.00000
    246       4.7506      0.00000
 k-point     1 :       0.0000    0.0000    0.0000
  band No.  band energies     occupation
    243      -0.3304      2.00000
    244      -0.2835      2.00000
    245       4.1727      0.00000
    246       4.8820      0.00000
```

Its gap is 4.1727 − (-0.2619) = 4.435 eV, and its least direct gap among these few points 4.456 eV. The hybrid then took these settings and cycles.

```
ENCUT = 500
NBANDS = 272
GGA = PE
LHFCALC = True
HFSCREEN = 0.20787
PRECFOCK = Fast
```

```
       N       E                     dE             d eps       ncg     rms          rms(c)
DAV:   1    -0.322836348504E+03   -0.32284E+03   -0.59480E+00  3872   0.877E+00    0.224E+01
DAV:   2    -0.322893103385E+03   -0.56755E-01   -0.36086E-01  4320   0.186E+00    0.182E+01
DAV:   3    -0.322891126971E+03    0.19764E-02   -0.39017E-02  4416   0.504E-01    0.151E+01
DAV:   4    -0.322889366076E+03    0.17609E-02   -0.85418E-03  2976   0.227E-01    0.113E+01
DAV:   5    -0.322888675096E+03    0.69098E-03   -0.22299E-03  1984   0.168E-01    0.852E+00
DAV:   6    -0.322888451584E+03    0.22351E-03   -0.15346E-03  1840   0.209E-01    0.640E+00
DAV:   7    -0.322888445218E+03    0.63660E-05   -0.15892E-03  1840   0.180E-01
   1 F= -.32288845E+03 E0= -.32288845E+03  d E =-.114263E-26
```

These are its levels at every point that was run.

```
 k-point     1 :       0.0000    0.0000    0.0000
  band No.  band energies     occupation
    243      -0.8991      2.00000
    244      -0.8212      2.00000
    245       4.3865      0.00000
    246       5.1646      0.00000
 k-point     2 :       0.5000    0.0000    0.0000
  band No.  band energies     occupation
    243      -0.8640      2.00000
    244      -0.7910      2.00000
    245       4.6652      0.00000
    246       5.2783      0.00000
 k-point     3 :       0.0000    0.5000    0.0000
  band No.  band energies     occupation
    243      -0.9299      2.00000
    244      -0.9240      2.00000
    245       4.8963      0.00000
    246       4.9943      0.00000
 k-point     4 :       0.5000    0.5000    0.0000
  band No.  band energies     occupation
    243      -0.9044      2.00000
    244      -0.8676      2.00000
    245       5.1294      0.00000
    246       5.1741      0.00000
 k-point     5 :       0.0000    0.0000    0.5000
  band No.  band energies     occupation
    243      -0.9100      2.00000
    244      -0.7986      2.00000
    245       4.4546      0.00000
    246       4.9874      0.00000
```

The valence top lies at (0.5, 0, 0) and the conduction bottom at Γ, so the gap is 4.3865 − (-0.7910) = 5.178 eV. Among these points the least direct gap is 5.208 eV, at Γ. At the same settings the hybrid thus changes the gap by +0.743 eV. Those settings, with no rVV10, a lower cutoff and fewer points, take the gap from r²SCAN+rVV10's 4.412 to 4.435 eV, which no error bar here covers. Against the gap of the spectrum's own bands, HSE06's lies 5.1775 − 4.4122 = 0.7653 eV higher. Moving all their empty levels up by that puts their least direct gap at 4.434 + 0.765 = 5.20 eV.

For an error bar both were run again on a 1×1×1 mesh. First r²SCAN, then HSE06:

```
 k-point     2 :       0.0000    0.0000    0.5000
  band No.  band energies     occupation
    243      -0.3363      2.00000
    244      -0.2759      2.00000
    245       4.2163      0.00000
    246       4.7422      0.00000
 k-point     1 :       0.0000    0.0000    0.0000
  band No.  band energies     occupation
    243      -0.3321      2.00000
    244      -0.2954      2.00000
    245       4.1626      0.00000
    246       4.8730      0.00000
```

```
 k-point     2 :       0.0000    0.0000    0.5000
  band No.  band energies     occupation
    243      -0.9153      2.00000
    244      -0.8176      2.00000
    245       4.4469      0.00000
    246       4.9859      0.00000
 k-point     1 :       0.0000    0.0000    0.0000
  band No.  band energies     occupation
    243      -0.8985      2.00000
    244      -0.8379      2.00000
    245       4.3800      0.00000
    246       5.1623      0.00000
```

Here the gaps are 4.1626 − (-0.2759) = 4.439 eV and 4.3800 − (-0.8176) = 5.198 eV, so the hybrid's change is +0.759 eV. HSE06's gaps on the two meshes differ by |5.1775 − 5.1976| = 0.0201 eV.

Heavy atoms' orbitals make up part of the band edges, so r²SCAN was also run with spinors and spin–orbit coupling, self-consistently on a 1×1×1 mesh with the band edges' own points added. These are the edges without the coupling, and then with it, where each level holds one electron.

```
 k-point     2 :       0.0000    0.0000    0.5000
  band No.  band energies     occupation
    243      -0.6714      2.00000
    244      -0.6113      2.00000
    245       3.8807      0.00000
    246       4.4067      0.00000
 k-point     1 :       0.0000    0.0000    0.0000
  band No.  band energies     occupation
    243      -0.6674      2.00000
    244      -0.6307      2.00000
    245       3.8270      0.00000
    246       4.5374      0.00000
```

```
 k-point     2 :       0.0000    0.0000    0.5000
  band No.  band energies     occupation
    485      -0.6661      1.00000
    486      -0.6661      1.00000
    487      -0.6043      1.00000
    488      -0.6043      1.00000
    489       3.8810      0.00000
    490       3.8810      0.00000
    491       4.4071      0.00000
    492       4.4071      0.00000
 k-point     1 :       0.0000    0.0000    0.0000
  band No.  band energies     occupation
    485      -0.6584      1.00000
    486      -0.6584      1.00000
    487      -0.6221      1.00000
    488      -0.6221      1.00000
    489       3.8273      0.00000
    490       3.8273      0.00000
    491       4.5379      0.00000
    492       4.5379      0.00000
```

The gap goes from 3.8270 − (-0.6113) = 4.438 eV to 3.8273 − (-0.6043) = 4.432 eV, a change of -0.007 eV. Added to HSE06's gap, that gives 5.17 eV. The spectrum below leaves the coupling out.

#### Which transitions are allowed

A transition's oscillator strength along an axis is f = ΔE |r|² / (ħ²/2m), with r the dipole between its two states, read from VASP's file WAVEDER. It is added up over degenerate levels, for one spin. ħ²/2m is 3.810 eV Å². Here and below, physical constants are CODATA's. V1 is the highest filled band and C1 the lowest empty one. Here a transition counts as allowed if f reaches 0.05 along some axis, as forbidden if it stays under 0.001, and as weak in between. These are the lowest at the points of the further run, among those from at most the 11 highest filled bands to at most the 7 lowest empty ones, with r²SCAN+rVV10's own energies.

At Γ:

| ΔE (eV) | From | To | r² along x, y, z (Å²) | f along x | f along y | f along z | Kind |
| --- | --- | --- | --- | --- | --- | --- | --- |
| 4.434 | V1 (Cl p 83% and Cd d 15%) | C1 (Cd s 64%, Cl p 12% and Cl s 11%) | 0.0001, 0.0025, 0.0721 | 0.0002 | 0.0029 | 0.0839 | allowed |
| 4.479 | V2 (Cl p 92%) | C1 (Cd s 64%, Cl p 12% and Cl s 11%) | 0.0000, 0.0011, 0.0206 | 0.0000 | 0.0012 | 0.0242 | weak |
| 4.503 | V3 (Cl p 98%) | C1 (Cd s 64%, Cl p 12% and Cl s 11%) | 0.0007, 0.0002, 0.0013 | 0.0008 | 0.0002 | 0.0016 | weak |
| 4.513 | V4 (Cl p 97%) | C1 (Cd s 64%, Cl p 12% and Cl s 11%) | 0.0026, 0.0001, 0.0034 | 0.0031 | 0.0001 | 0.0041 | weak |
| 4.535 | V5 (Cl p 97%) | C1 (Cd s 64%, Cl p 12% and Cl s 11%) | 0.0040, 0.0165, 0.0212 | 0.0047 | 0.0197 | 0.0253 | weak |
| 4.550 | V6 (Cl p 97%) | C1 (Cd s 64%, Cl p 12% and Cl s 11%) | 0.1349, 0.0002, 0.0006 | 0.1611 | 0.0003 | 0.0008 | allowed |
| 4.580 | V7 (Cl p 95%) | C1 (Cd s 64%, Cl p 12% and Cl s 11%) | 0.0001, 0.0036, 0.0019 | 0.0001 | 0.0043 | 0.0023 | weak |
| 4.596 | V8 (Cl p 94%) | C1 (Cd s 64%, Cl p 12% and Cl s 11%) | 0.0010, 0.0183, 0.0057 | 0.0013 | 0.0221 | 0.0068 | weak |
| 4.605 | V9 (Cl p 93%) | C1 (Cd s 64%, Cl p 12% and Cl s 11%) | 0.0195, 0.0007, 0.0073 | 0.0236 | 0.0008 | 0.0089 | weak |
| 4.612 | V10 (Cl p 96%) | C1 (Cd s 64%, Cl p 12% and Cl s 11%) | 0.0264, 0.0785, 0.0020 | 0.0320 | 0.0951 | 0.0024 | allowed |
| 4.618 | V11 (Cl p 96%) | C1 (Cd s 64%, Cl p 12% and Cl s 11%) | 0.0165, 0.0054, 0.0073 | 0.0200 | 0.0066 | 0.0089 | weak |
| 5.152 | V1 (Cl p 83% and Cd d 15%) | C2 (Cd s 61% and Cl p 16%) | 0.0000, 0.0007, 0.0009 | 0.0001 | 0.0010 | 0.0012 | weak |

At (0, 0, 0.5):

| ΔE (eV) | From | To | r² along x, y, z (Å²) | f along x | f along y | f along z | Kind |
| --- | --- | --- | --- | --- | --- | --- | --- |
| 4.470 | V1 (Cl p 82% and Cd d 16%) | C1 (Cd s 65% and Cl p 14%) | 0.0000, 0.0009, 0.0513 | 0.0000 | 0.0011 | 0.0602 | allowed |
| 4.542 | V2 (Cl p 97%) | C1 (Cd s 65% and Cl p 14%) | 0.0020, 0.0004, 0.0009 | 0.0024 | 0.0005 | 0.0010 | weak |
| 4.569 | V3 (Cl p 98%) | C1 (Cd s 65% and Cl p 14%) | 0.0028, 0.0025, 0.0031 | 0.0034 | 0.0030 | 0.0037 | weak |
| 4.588 | V4 (Cl p 92%) | C1 (Cd s 65% and Cl p 14%) | 0.0001, 0.0010, 0.0074 | 0.0002 | 0.0012 | 0.0089 | weak |
| 4.605 | V5 (Cl p 96%) | C1 (Cd s 65% and Cl p 14%) | 0.0006, 0.0002, 0.0078 | 0.0007 | 0.0003 | 0.0095 | weak |
| 4.624 | V6 (Cl p 96%) | C1 (Cd s 65% and Cl p 14%) | 0.0006, 0.0002, 0.0000 | 0.0007 | 0.0002 | 0.0000 | forbidden |
| 4.628 | V7 (Cl p 96%) | C1 (Cd s 65% and Cl p 14%) | 0.0064, 0.0029, 0.0014 | 0.0078 | 0.0035 | 0.0017 | weak |
| 4.653 | V8 (Cl p 95%) | C1 (Cd s 65% and Cl p 14%) | 0.0180, 0.0000, 0.0002 | 0.0219 | 0.0000 | 0.0002 | weak |
| 4.661 | V9 (Cl p 96%) | C1 (Cd s 65% and Cl p 14%) | 0.0415, 0.0174, 0.0011 | 0.0508 | 0.0212 | 0.0014 | allowed |
| 4.668 | V10 (Cl p 95%) | C1 (Cd s 65% and Cl p 14%) | 0.0149, 0.0023, 0.0025 | 0.0183 | 0.0028 | 0.0031 | weak |
| 4.675 | V11 (Cl p 95%) | C1 (Cd s 65% and Cl p 14%) | 0.0623, 0.0290, 0.0001 | 0.0765 | 0.0356 | 0.0001 | allowed |
| 4.991 | V1 (Cl p 82% and Cd d 16%) | C2 (Cd s 59% and Cl p 14%) | 0.0003, 0.0024, 0.0006 | 0.0003 | 0.0032 | 0.0008 | weak |

The lowest transition, at Γ, goes from Cl p 83% and Cd d 15% to Cd s 64%, Cl p 12% and Cl s 11%. It is allowed, with f = 0.084 along z.

#### The spectrum

These are rows of VASP's imaginary part, every 0.1 eV and then every 0.5, on the 3×2×2 mesh, from just under the gap, before any shift.

```
  frequency dependent IMAGINARY DIELECTRIC FUNCTION (independent particle, no local field effects) density-density
     E(ev)      X         Y         Z        XY        YZ        ZX
    4.200000    0.000000    0.000000    0.000000    0.000000    0.000000    0.000000
    4.300000    0.000000    0.000000    0.000000    0.000000    0.000000    0.000000
    4.400000    0.000000    0.000000    0.000000    0.000000    0.000000    0.000000
    4.500000    0.000262    0.000435    0.009755    0.000041   -0.001542   -0.000240
    4.600000    0.008086    0.005857    0.036746   -0.000282   -0.004110   -0.000382
    4.700000    0.058427    0.040497    0.080411   -0.001038   -0.003819    0.002742
    4.800000    0.137756    0.108323    0.144763   -0.001869    0.000620    0.012463
    4.900000    0.244384    0.234936    0.239785    0.007666    0.019206    0.016194
    5.000000    0.343036    0.409002    0.385032    0.019433    0.029991    0.007288
    5.100000    0.434171    0.617036    0.584295    0.018063    0.026824   -0.006633
    5.200000    0.568579    0.768021    0.868637    0.007896    0.000513    0.022588
    5.300000    0.632497    0.873544    0.691885    0.042774    0.008921    0.009291
    5.400000    0.721984    0.862905    0.616145   -0.002388   -0.073767   -0.019611
    5.500000    0.543855    0.469758    0.478518   -0.008379   -0.042538   -0.039853
    5.600000    0.316049    0.438366    0.422090   -0.007727    0.018014   -0.049879
    5.700000    0.278633    0.406395    0.444532   -0.021133    0.032352   -0.065368
    5.800000    0.354424    0.502760    0.456353    0.015940    0.033228   -0.026040
    5.900000    0.469325    0.539950    0.524551    0.034321    0.033333    0.026167
    6.000000    0.490710    0.495611    0.566809    0.008169    0.037162    0.014050
    6.100000    0.459400    0.484852    0.544130   -0.020541    0.010657    0.017514
    6.200000    0.452060    0.545491    0.564303   -0.011925   -0.030739    0.023040
    6.300000    0.438770    0.551505    0.585889   -0.000411   -0.039346    0.016927
    6.400000    0.398901    0.552863    0.576787    0.001048   -0.049446    0.009238
    6.500000    0.442187    0.491053    0.575098   -0.021469   -0.040757    0.004262
    6.600000    0.583409    0.404110    0.650866   -0.002018   -0.017149    0.005075
    6.700000    0.834359    0.511697    0.793068    0.003546   -0.003561    0.030863
    6.800000    1.087140    1.083511    1.041471    0.012673    0.016260   -0.024013
    6.900000    1.375323    1.637630    1.539563   -0.041417    0.023142   -0.016602
    7.000000    1.771296    1.739988    2.181065    0.022197   -0.007558    0.025432
    7.100000    2.450158    2.512344    2.665386    0.072438    0.021756    0.048049
    7.200000    2.821243    3.477768    3.270004   -0.071357   -0.296004    0.046892
    7.300000    3.282349    3.306570    3.257182   -0.083655    0.034953    0.193740
    7.400000    4.002951    3.476129    3.572070   -0.040816    0.086436   -0.181301
    7.500000    3.635538    3.814258    3.246968   -0.192045    0.075697   -0.213569
    7.600000    3.676483    3.628061    3.610103   -0.014839    0.013207    0.039589
    7.700000    3.523125    3.582659    3.216753    0.005065    0.060368   -0.049187
    7.800000    3.283744    3.425390    3.382588   -0.065501   -0.127147    0.005642
    7.900000    3.454283    3.326362    3.132763   -0.025618   -0.073036   -0.037729
    8.000000    3.580135    3.292545    3.160556    0.143061   -0.023760    0.004851
    8.100000    3.818783    3.242271    3.228511   -0.187297   -0.001203   -0.076965
    8.200000    4.105790    3.095890    3.410919   -0.001552   -0.091104   -0.211943
    8.300000    4.066991    3.463892    3.421953    0.225054   -0.050544   -0.237505
    8.400000    4.120929    3.661876    3.852933   -0.113581    0.090630   -0.065345
    8.500000    4.155439    3.503564    4.159047    0.010933   -0.107188    0.139024
    8.600000    4.418512    4.021955    3.897156    0.120134    0.141003   -0.063846
    8.700000    3.654076    3.938814    3.331811   -0.019767    0.203044   -0.054489
    8.800000    3.694233    4.136476    3.975119    0.118419   -0.061619   -0.016071
    8.900000    3.477954    3.454859    3.689309    0.065787   -0.074146   -0.086998
    9.000000    3.486084    3.384486    3.745904    0.028937   -0.046512   -0.027692
    9.100000    3.093876    3.392520    3.127399   -0.127607   -0.134475   -0.085730
    9.200000    3.226267    3.287165    3.029023   -0.192200   -0.118732    0.083345
    9.300000    2.960669    3.286215    2.893812    0.009044   -0.063127    0.108340
    9.400000    2.848799    2.907166    2.608369    0.097717   -0.071688    0.066732
    9.500000    2.510770    2.800573    2.547416    0.047405   -0.092832    0.053699
    9.600000    2.538285    2.924294    2.751129    0.084349   -0.116227   -0.122748
    9.700000    2.378949    2.804704    2.615859   -0.020720   -0.044512    0.054404
    9.800000    2.566289    2.896912    2.835078    0.062408   -0.070432   -0.014338
    9.900000    2.592525    2.617076    2.738401    0.160313    0.107496   -0.033114
   10.000000    2.432902    2.491897    2.728227    0.007619   -0.008789    0.041141
   10.100000    2.470735    2.611597    2.675100   -0.047137    0.038620   -0.034481
   10.200000    2.492069    2.520527    2.710952   -0.045428    0.046267    0.047149
   10.300000    2.501426    2.698997    2.620756   -0.032523    0.082953   -0.095047
   10.400000    2.458642    2.650671    2.868505    0.040413    0.030239   -0.064661
   10.500000    2.629932    2.701281    2.636983    0.020960    0.027397   -0.072749
   10.600000    2.580003    2.630187    2.431174   -0.048814   -0.003581   -0.048361
   10.700000    2.620378    2.586475    2.546156   -0.108464    0.089778   -0.024454
   10.800000    2.542034    2.554371    2.552064   -0.020125    0.034923    0.103199
   10.900000    2.718754    2.825852    2.482288    0.092527   -0.026271   -0.058017
   11.000000    2.715678    2.733144    2.600442   -0.041758   -0.054974   -0.002160
   11.100000    2.972193    2.636974    2.710700   -0.147159    0.041662    0.085190
   11.200000    2.717855    2.720142    2.604494   -0.087573   -0.022329    0.102859
   11.300000    2.550343    2.560201    2.673600    0.060273   -0.059579   -0.007011
   11.400000    2.295502    2.580471    2.480453   -0.102203   -0.086004    0.107004
   11.500000    2.435345    2.397735    2.382999   -0.066625   -0.111560    0.059704
   11.600000    2.298711    2.292665    2.434348    0.022280   -0.003600    0.036656
   11.700000    2.231620    2.328477    2.267073   -0.073012   -0.005670    0.021289
   11.800000    2.299181    2.327137    2.300590    0.069081    0.048823   -0.110831
   11.900000    2.217900    2.256971    2.377470    0.016668    0.035476    0.029374
   12.000000    2.361981    2.314512    2.242744   -0.041194    0.019208   -0.046332
   12.100000    2.256930    2.146321    2.390129   -0.020325   -0.062138    0.004816
   12.200000    2.204915    2.346744    2.398458   -0.023880    0.069497   -0.015365
   12.300000    2.113339    2.129888    2.080664    0.041838   -0.052320   -0.040583
   12.400000    1.997072    2.053259    1.991547    0.089325   -0.023630    0.033130
   12.500000    2.069904    2.007373    2.061591   -0.021240   -0.054773   -0.058369
   12.600000    2.080354    1.895348    2.101096    0.036868   -0.032922    0.056331
   12.700000    2.028369    1.953846    2.184525    0.054985   -0.061540   -0.044002
   12.800000    2.085389    2.072442    2.001076   -0.041897    0.043442   -0.121127
   12.900000    2.112293    2.043873    2.015461    0.046440    0.001502    0.047807
   13.000000    1.800537    1.964735    2.011198   -0.029220   -0.086601   -0.018874
   13.100000    1.940246    1.913571    2.030706    0.042315    0.015972   -0.013861
   13.200000    1.935344    1.883251    1.881814    0.028004    0.005706   -0.038104
   13.300000    1.964725    1.869443    1.808405    0.002122    0.056389    0.055549
   13.400000    1.813246    1.732758    1.844680    0.019910   -0.004525   -0.037768
   13.500000    1.874843    1.730505    1.756713    0.042823   -0.072308   -0.117783
   13.600000    1.674901    1.745676    1.804093    0.026117   -0.142850   -0.003522
   13.700000    1.741314    1.599772    1.770256   -0.077034   -0.049771   -0.102071
   13.800000    1.636033    1.497653    1.565709    0.005186   -0.032042   -0.021409
   13.900000    1.620735    1.529633    1.562156   -0.009917   -0.046021    0.016947
   14.000000    1.560246    1.507992    1.486332   -0.038638    0.003631    0.041125
   14.100000    1.540721    1.468955    1.550354    0.006321    0.045755   -0.063211
   14.200000    1.495638    1.575979    1.500760   -0.040447   -0.016063   -0.020481
   14.300000    1.488456    1.559989    1.503896   -0.065490    0.011899   -0.011674
   14.400000    1.440141    1.520532    1.396832   -0.058484    0.038195   -0.015547
   14.500000    1.471060    1.526206    1.409102   -0.027124    0.066278   -0.009483
   15.000000    1.356730    1.296568    1.417856    0.031483    0.059814   -0.029786
   15.500000    1.519002    1.587263    1.392095   -0.008146    0.009475   -0.021684
   16.000000    1.416548    1.360491    1.472860   -0.014701    0.039063   -0.005279
   16.500000    1.688175    1.665703    1.547989   -0.008856    0.000126    0.037409
   17.000000    1.523236    1.552433    1.570741    0.001146   -0.024941    0.021153
   17.500000    1.517677    1.474102    1.468195   -0.011570   -0.023604    0.028425
   18.000000    1.491742    1.533207    1.579818    0.062442    0.036751   -0.042378
   18.500000    1.538109    1.495806    1.667627   -0.012436    0.002278    0.047494
   19.000000    1.545697    1.658012    1.698187    0.044757    0.090572   -0.079304
   19.500000    1.495257    1.481078    1.428785    0.006341   -0.035311   -0.063010
   20.000000    1.022192    1.006397    0.953510    0.004723   -0.039427    0.047422
   20.500000    0.779971    0.826353    0.785147   -0.002089   -0.014430   -0.001859
   21.000000    0.711436    0.677088    0.704002   -0.014858    0.015714   -0.011731
   21.500000    0.590425    0.558943    0.582821    0.016615    0.008802    0.015465
   22.000000    0.715487    0.814333    0.716290    0.029655    0.019501   -0.046417
   22.500000    0.912216    0.760363    0.835844    0.005103   -0.008861   -0.008606
   23.000000    0.576640    0.565406    0.586717   -0.025160    0.018304   -0.023380
   23.500000    0.565137    0.511296    0.529028   -0.011682    0.000189   -0.000857
   24.000000    0.424672    0.437821    0.453560   -0.007307    0.000704    0.004299
```

Every transition under 30 eV was moved up by the 0.765 eV that brings the gap to HSE06's, with its dipole kept, and ε₁ was found again. That takes the mean static permittivity from 2.86 to 2.73, with principal values from 2.72 to 2.73.

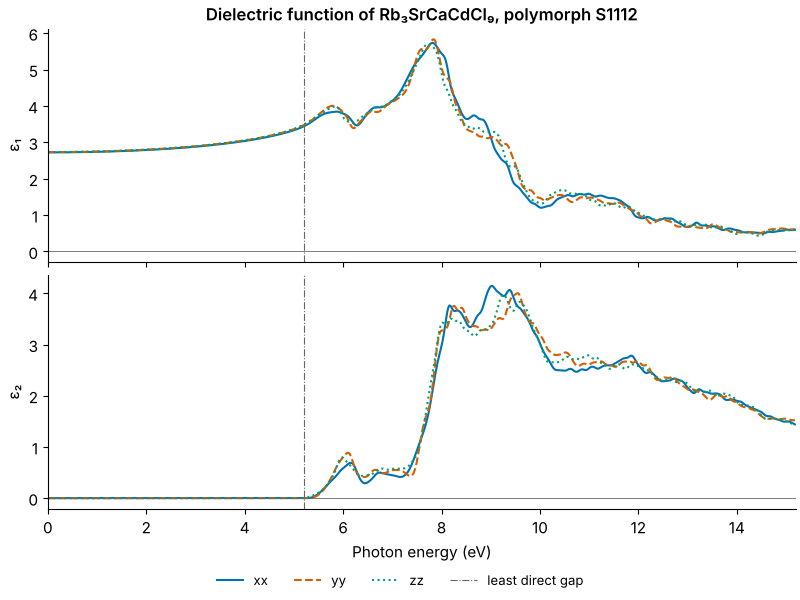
The real (top) and imaginary (bottom) diagonal parts of the dielectric tensor from independent transitions in r²SCAN+rVV10, moved up by 0.77 eV to HSE06's gap, smoothed by 0.05 eV.

The table gives the tensor that results, in the axes above, each value as a mean over 0.02 eV. The complex index is n + ik = √ε, the absorption coefficient is α = 4πk/λ, and the reflectance face on is |(√ε − 1)/(√ε + 1)|². In the table n, k and α are those of the mean of the tensor's diagonal, and R is the mean over its three principal polarisations.

| Energy (eV) | ε₁ xx | ε₁ yy | ε₁ zz | ε₁ xy | ε₁ xz | ε₁ yz | ε₂ xx | ε₂ yy | ε₂ zz | ε₂ xy | ε₂ xz | ε₂ yz | n | k | α (1/µm) | R (%) |
| --- | --- | --- | --- | --- | --- | --- | --- | --- | --- | --- | --- | --- | --- | --- | --- | --- |
| 0.0 | 2.72 | 2.73 | 2.73 | 0.00 | 0.00 | 0.00 | 0.00 | 0.00 | 0.00 | 0.00 | 0.00 | 0.00 | 1.652 | 0.000 | 0.00 | 6.0 |
| 0.5 | 2.73 | 2.73 | 2.73 | 0.00 | 0.00 | 0.00 | 0.00 | 0.00 | 0.00 | 0.00 | 0.00 | 0.00 | 1.653 | 0.000 | 0.00 | 6.1 |
| 1.0 | 2.74 | 2.75 | 2.75 | 0.00 | 0.00 | 0.00 | 0.00 | 0.00 | 0.00 | 0.00 | 0.00 | 0.00 | 1.657 | 0.000 | 0.00 | 6.1 |
| 1.5 | 2.76 | 2.77 | 2.77 | 0.00 | 0.00 | 0.00 | 0.00 | 0.00 | 0.00 | 0.00 | 0.00 | 0.00 | 1.663 | 0.000 | 0.00 | 6.2 |
| 2.0 | 2.79 | 2.80 | 2.80 | 0.00 | 0.00 | 0.00 | 0.00 | 0.00 | 0.00 | 0.00 | 0.00 | 0.00 | 1.671 | 0.000 | 0.00 | 6.3 |
| 2.5 | 2.83 | 2.84 | 2.84 | 0.00 | 0.00 | 0.00 | 0.00 | 0.00 | 0.00 | 0.00 | 0.00 | 0.00 | 1.683 | 0.000 | 0.00 | 6.5 |
| 3.0 | 2.88 | 2.89 | 2.89 | 0.00 | 0.00 | 0.00 | 0.00 | 0.00 | 0.00 | 0.00 | 0.00 | 0.00 | 1.699 | 0.000 | 0.00 | 6.7 |
| 3.5 | 2.95 | 2.96 | 2.96 | 0.00 | 0.00 | 0.00 | 0.00 | 0.00 | 0.00 | 0.00 | 0.00 | 0.00 | 1.719 | 0.000 | 0.00 | 7.0 |
| 4.0 | 3.04 | 3.05 | 3.05 | 0.00 | 0.00 | 0.00 | 0.00 | 0.00 | 0.00 | 0.00 | 0.00 | 0.00 | 1.745 | 0.000 | 0.00 | 7.4 |
| 4.2 | 3.08 | 3.10 | 3.10 | 0.00 | 0.00 | 0.00 | 0.00 | 0.00 | 0.00 | 0.00 | 0.00 | 0.00 | 1.758 | 0.000 | 0.00 | 7.6 |
| 4.3 | 3.10 | 3.12 | 3.12 | 0.00 | 0.00 | 0.00 | 0.00 | 0.00 | 0.00 | 0.00 | 0.00 | 0.00 | 1.765 | 0.000 | 0.00 | 7.7 |
| 4.4 | 3.13 | 3.15 | 3.15 | 0.00 | 0.00 | 0.00 | 0.00 | 0.00 | 0.00 | 0.00 | 0.00 | 0.00 | 1.772 | 0.000 | 0.00 | 7.8 |
| 4.5 | 3.16 | 3.18 | 3.18 | 0.00 | 0.00 | 0.00 | 0.00 | 0.00 | 0.00 | 0.00 | 0.00 | 0.00 | 1.780 | 0.000 | 0.00 | 7.9 |
| 4.6 | 3.18 | 3.21 | 3.21 | 0.00 | 0.00 | 0.00 | 0.00 | 0.00 | 0.00 | 0.00 | 0.00 | 0.00 | 1.789 | 0.000 | 0.00 | 8.0 |
| 4.7 | 3.22 | 3.24 | 3.24 | 0.00 | 0.00 | 0.00 | 0.00 | 0.00 | 0.00 | 0.00 | 0.00 | 0.00 | 1.798 | 0.000 | 0.00 | 8.1 |
| 4.8 | 3.25 | 3.28 | 3.28 | 0.00 | 0.00 | 0.00 | 0.00 | 0.00 | 0.00 | 0.00 | 0.00 | 0.00 | 1.808 | 0.000 | 0.00 | 8.3 |
| 4.9 | 3.29 | 3.32 | 3.32 | 0.00 | 0.00 | 0.00 | 0.00 | 0.00 | 0.00 | 0.00 | 0.00 | 0.00 | 1.819 | 0.000 | 0.00 | 8.4 |
| 5.0 | 3.33 | 3.36 | 3.37 | 0.00 | 0.00 | 0.00 | 0.00 | 0.00 | 0.00 | 0.00 | 0.00 | 0.00 | 1.831 | 0.000 | 0.00 | 8.6 |
| 5.1 | 3.38 | 3.41 | 3.42 | 0.00 | 0.00 | 0.00 | 0.00 | 0.00 | 0.00 | 0.00 | 0.00 | 0.00 | 1.845 | 0.000 | 0.00 | 8.8 |
| 5.2 | 3.44 | 3.47 | 3.48 | 0.00 | 0.00 | -0.01 | 0.00 | 0.00 | 0.00 | 0.00 | 0.00 | 0.00 | 1.861 | 0.000 | 0.00 | 9.1 |
| 5.3 | 3.51 | 3.54 | 3.57 | 0.00 | 0.00 | -0.01 | 0.00 | 0.00 | 0.02 | 0.00 | 0.00 | 0.00 | 1.881 | 0.002 | 0.10 | 9.4 |
| 5.4 | 3.60 | 3.64 | 3.65 | 0.00 | 0.00 | 0.00 | 0.02 | 0.01 | 0.06 | 0.00 | 0.00 | -0.01 | 1.906 | 0.008 | 0.45 | 9.7 |
| 5.5 | 3.70 | 3.76 | 3.73 | 0.01 | 0.01 | 0.01 | 0.08 | 0.06 | 0.10 | 0.00 | 0.00 | 0.00 | 1.932 | 0.021 | 1.15 | 10.1 |
| 5.6 | 3.78 | 3.88 | 3.83 | 0.01 | 0.00 | 0.01 | 0.17 | 0.15 | 0.17 | 0.00 | 0.01 | 0.01 | 1.957 | 0.043 | 2.42 | 10.5 |
| 5.7 | 3.82 | 3.97 | 3.92 | 0.02 | -0.01 | 0.01 | 0.28 | 0.29 | 0.28 | 0.01 | 0.01 | 0.03 | 1.977 | 0.072 | 4.16 | 10.8 |
| 5.8 | 3.83 | 4.02 | 3.98 | 0.01 | -0.02 | -0.02 | 0.37 | 0.48 | 0.43 | 0.02 | 0.00 | 0.03 | 1.988 | 0.107 | 6.32 | 11.1 |
| 5.9 | 3.85 | 3.95 | 3.99 | 0.00 | 0.00 | -0.04 | 0.47 | 0.68 | 0.67 | 0.02 | 0.00 | 0.02 | 1.989 | 0.153 | 9.16 | 11.2 |
| 6.0 | 3.79 | 3.84 | 3.65 | 0.02 | -0.02 | -0.03 | 0.57 | 0.79 | 0.81 | 0.02 | 0.02 | 0.01 | 1.947 | 0.186 | 11.33 | 10.7 |
| 6.1 | 3.73 | 3.67 | 3.58 | -0.04 | -0.04 | -0.07 | 0.67 | 0.93 | 0.69 | 0.04 | 0.00 | -0.02 | 1.922 | 0.198 | 12.26 | 10.4 |
| 6.2 | 3.54 | 3.32 | 3.52 | -0.02 | -0.04 | 0.00 | 0.71 | 0.70 | 0.58 | 0.00 | -0.03 | -0.08 | 1.869 | 0.177 | 11.13 | 9.5 |
| 6.3 | 3.44 | 3.50 | 3.60 | -0.02 | -0.02 | 0.05 | 0.45 | 0.43 | 0.44 | -0.01 | -0.05 | -0.02 | 1.878 | 0.117 | 7.46 | 9.5 |
| 6.4 | 3.61 | 3.63 | 3.72 | -0.02 | 0.00 | 0.03 | 0.28 | 0.41 | 0.44 | -0.02 | -0.05 | 0.04 | 1.914 | 0.098 | 6.37 | 9.9 |
| 6.5 | 3.82 | 3.79 | 3.80 | 0.02 | 0.04 | 0.00 | 0.30 | 0.41 | 0.45 | -0.02 | -0.06 | 0.03 | 1.953 | 0.099 | 6.51 | 10.5 |
| 6.6 | 3.95 | 3.86 | 3.90 | 0.02 | 0.07 | -0.01 | 0.37 | 0.55 | 0.46 | 0.04 | 0.01 | 0.02 | 1.979 | 0.117 | 7.81 | 10.9 |
| 6.7 | 3.97 | 3.81 | 3.96 | -0.04 | 0.03 | -0.03 | 0.52 | 0.55 | 0.57 | 0.01 | 0.05 | 0.03 | 1.982 | 0.138 | 9.40 | 11.0 |
| 6.8 | 3.97 | 3.91 | 3.99 | -0.04 | 0.01 | -0.05 | 0.49 | 0.46 | 0.61 | -0.01 | 0.01 | 0.02 | 1.993 | 0.131 | 9.04 | 11.2 |
| 6.9 | 4.04 | 4.03 | 4.05 | -0.02 | 0.01 | -0.07 | 0.47 | 0.51 | 0.55 | -0.03 | 0.01 | 0.01 | 2.014 | 0.126 | 8.80 | 11.5 |
| 7.0 | 4.13 | 4.10 | 4.15 | 0.00 | 0.00 | -0.05 | 0.45 | 0.55 | 0.57 | -0.01 | 0.02 | -0.03 | 2.035 | 0.129 | 9.13 | 11.8 |
| 7.1 | 4.26 | 4.19 | 4.24 | -0.01 | -0.01 | -0.03 | 0.42 | 0.55 | 0.58 | 0.00 | 0.01 | -0.04 | 2.060 | 0.126 | 9.04 | 12.2 |
| 7.2 | 4.48 | 4.28 | 4.39 | -0.02 | -0.01 | -0.01 | 0.41 | 0.54 | 0.57 | -0.01 | 0.01 | -0.05 | 2.097 | 0.121 | 8.82 | 12.7 |
| 7.3 | 4.74 | 4.46 | 4.61 | 0.00 | 0.00 | 0.01 | 0.48 | 0.46 | 0.59 | -0.02 | 0.00 | -0.03 | 2.148 | 0.119 | 8.80 | 13.4 |
| 7.4 | 5.01 | 4.83 | 4.86 | 0.00 | 0.00 | 0.02 | 0.65 | 0.41 | 0.69 | 0.00 | 0.00 | -0.01 | 2.218 | 0.132 | 9.89 | 14.5 |
| 7.5 | 5.23 | 5.39 | 5.16 | 0.00 | -0.04 | 0.01 | 0.95 | 0.67 | 0.88 | 0.03 | -0.01 | -0.01 | 2.301 | 0.181 | 13.74 | 15.8 |
| 7.6 | 5.37 | 5.60 | 5.50 | -0.05 | 0.00 | 0.00 | 1.21 | 1.31 | 1.18 | -0.03 | -0.04 | 0.01 | 2.358 | 0.261 | 20.13 | 16.9 |
| 7.7 | 5.57 | 5.47 | 5.74 | 0.02 | 0.04 | -0.04 | 1.48 | 1.63 | 1.75 | -0.05 | -0.01 | 0.01 | 2.389 | 0.339 | 26.44 | 17.6 |
| 7.8 | 5.78 | 5.88 | 5.64 | 0.01 | 0.03 | -0.05 | 1.95 | 1.97 | 2.36 | 0.05 | 0.01 | 0.00 | 2.440 | 0.429 | 33.92 | 18.8 |
| 7.9 | 5.65 | 5.83 | 5.59 | -0.13 | 0.03 | -0.16 | 2.53 | 2.94 | 2.99 | 0.03 | 0.10 | -0.14 | 2.453 | 0.575 | 46.03 | 19.9 |
| 8.0 | 5.39 | 4.91 | 4.88 | -0.06 | -0.04 | 0.20 | 2.94 | 3.24 | 3.64 | -0.23 | 0.12 | -0.06 | 2.354 | 0.696 | 56.39 | 19.8 |
| 8.1 | 5.37 | 4.69 | 4.44 | 0.04 | -0.14 | 0.08 | 3.57 | 3.26 | 3.28 | -0.03 | 0.13 | 0.00 | 2.316 | 0.728 | 59.77 | 19.6 |
| 8.2 | 4.28 | 4.73 | 4.09 | -0.15 | -0.14 | -0.04 | 3.65 | 3.71 | 3.56 | -0.18 | -0.06 | 0.00 | 2.241 | 0.812 | 67.45 | 19.7 |
| 8.3 | 4.18 | 3.85 | 3.93 | 0.27 | 0.11 | -0.03 | 3.67 | 3.64 | 3.45 | 0.04 | -0.18 | 0.02 | 2.162 | 0.829 | 69.72 | 19.1 |
| 8.4 | 3.81 | 3.85 | 3.53 | 0.12 | -0.01 | 0.00 | 3.65 | 3.93 | 3.41 | 0.10 | 0.02 | -0.01 | 2.116 | 0.865 | 73.64 | 19.0 |
| 8.5 | 3.59 | 3.37 | 3.46 | -0.01 | 0.02 | -0.10 | 3.40 | 3.45 | 3.26 | 0.03 | 0.00 | 0.09 | 2.039 | 0.827 | 71.22 | 17.8 |
| 8.6 | 3.70 | 3.31 | 3.27 | 0.01 | -0.08 | -0.11 | 3.29 | 3.29 | 3.25 | 0.00 | -0.04 | -0.24 | 2.021 | 0.810 | 70.63 | 17.4 |
| 8.7 | 3.77 | 3.26 | 3.41 | 0.15 | 0.01 | 0.09 | 3.54 | 3.32 | 3.14 | 0.17 | 0.01 | -0.06 | 2.036 | 0.818 | 72.13 | 17.6 |
| 8.8 | 3.59 | 3.14 | 3.34 | -0.19 | -0.05 | 0.02 | 3.54 | 3.20 | 3.30 | -0.08 | -0.01 | -0.01 | 2.012 | 0.832 | 74.21 | 17.6 |
| 8.9 | 3.56 | 3.14 | 3.28 | 0.10 | -0.09 | 0.05 | 3.98 | 3.36 | 3.28 | -0.12 | -0.08 | 0.16 | 2.024 | 0.875 | 78.91 | 18.3 |
| 9.0 | 3.21 | 3.25 | 3.23 | 0.10 | 0.06 | 0.05 | 4.22 | 3.23 | 3.39 | 0.00 | -0.15 | 0.00 | 2.010 | 0.899 | 81.99 | 18.5 |
| 9.1 | 2.74 | 3.09 | 3.31 | -0.10 | 0.20 | 0.07 | 4.03 | 3.35 | 3.58 | 0.13 | -0.07 | -0.09 | 1.975 | 0.925 | 85.30 | 18.7 |
| 9.2 | 2.50 | 2.82 | 3.08 | 0.04 | 0.10 | -0.01 | 3.98 | 3.55 | 3.95 | -0.18 | 0.00 | 0.02 | 1.942 | 0.985 | 91.83 | 19.3 |
| 9.3 | 2.47 | 3.03 | 2.53 | 0.05 | 0.08 | 0.20 | 3.82 | 3.49 | 3.94 | 0.03 | 0.11 | 0.06 | 1.909 | 0.982 | 92.59 | 19.1 |
| 9.4 | 2.08 | 2.82 | 2.33 | 0.07 | 0.09 | 0.00 | 4.11 | 3.87 | 3.66 | 0.05 | -0.04 | 0.02 | 1.868 | 1.039 | 98.98 | 19.8 |
| 9.5 | 1.76 | 2.47 | 2.41 | 0.03 | 0.10 | -0.08 | 3.83 | 3.86 | 3.70 | 0.01 | -0.01 | -0.01 | 1.817 | 1.044 | 100.49 | 19.6 |
| 9.6 | 1.78 | 1.90 | 2.01 | -0.03 | 0.02 | -0.02 | 3.81 | 3.92 | 3.90 | 0.16 | 0.01 | 0.03 | 1.762 | 1.100 | 107.01 | 20.3 |
| 9.7 | 1.55 | 1.80 | 1.74 | -0.21 | 0.01 | 0.01 | 3.60 | 3.54 | 3.77 | -0.08 | 0.08 | 0.07 | 1.690 | 1.077 | 105.87 | 19.5 |
| 9.8 | 1.36 | 1.77 | 1.44 | -0.06 | -0.08 | -0.12 | 3.47 | 3.36 | 3.56 | -0.06 | -0.02 | 0.02 | 1.629 | 1.063 | 105.59 | 19.0 |
| 9.9 | 1.39 | 1.53 | 1.42 | -0.04 | 0.08 | -0.04 | 3.25 | 3.43 | 3.29 | -0.14 | 0.03 | -0.13 | 1.593 | 1.044 | 104.74 | 18.4 |
| 10.0 | 1.16 | 1.52 | 1.29 | 0.16 | 0.03 | -0.04 | 3.03 | 3.15 | 3.06 | 0.00 | 0.10 | -0.08 | 1.529 | 1.007 | 102.06 | 17.5 |
| 10.1 | 1.18 | 1.33 | 1.31 | 0.04 | 0.01 | -0.04 | 2.79 | 3.01 | 2.72 | 0.00 | 0.05 | -0.04 | 1.481 | 0.959 | 98.18 | 16.3 |
| 10.2 | 1.22 | 1.50 | 1.59 | 0.04 | -0.06 | -0.01 | 2.68 | 2.84 | 2.72 | -0.02 | 0.03 | -0.06 | 1.505 | 0.912 | 94.28 | 15.3 |
| 10.3 | 1.36 | 1.54 | 1.60 | 0.04 | -0.09 | -0.08 | 2.49 | 2.75 | 2.67 | 0.06 | 0.01 | -0.15 | 1.506 | 0.875 | 91.37 | 14.5 |
| 10.4 | 1.46 | 1.52 | 1.65 | 0.02 | 0.13 | 0.03 | 2.48 | 2.76 | 2.68 | 0.06 | -0.08 | 0.01 | 1.516 | 0.870 | 91.74 | 14.5 |
| 10.5 | 1.48 | 1.50 | 1.69 | 0.01 | 0.02 | -0.03 | 2.54 | 2.85 | 2.75 | 0.05 | 0.00 | -0.17 | 1.531 | 0.887 | 94.38 | 14.8 |
| 10.6 | 1.59 | 1.33 | 1.55 | -0.03 | 0.04 | 0.03 | 2.55 | 2.75 | 2.71 | 0.10 | 0.02 | -0.08 | 1.507 | 0.885 | 95.09 | 14.7 |
| 10.7 | 1.50 | 1.35 | 1.66 | -0.01 | -0.03 | 0.07 | 2.49 | 2.65 | 2.69 | 0.09 | -0.04 | -0.13 | 1.503 | 0.868 | 94.16 | 14.4 |
| 10.8 | 1.64 | 1.51 | 1.59 | -0.07 | 0.03 | 0.10 | 2.47 | 2.52 | 2.63 | 0.08 | -0.03 | -0.01 | 1.512 | 0.840 | 91.95 | 13.8 |
| 10.9 | 1.50 | 1.51 | 1.54 | -0.09 | 0.01 | 0.05 | 2.53 | 2.66 | 2.78 | -0.02 | 0.03 | -0.01 | 1.513 | 0.878 | 96.96 | 14.6 |
| 11.0 | 1.62 | 1.53 | 1.38 | -0.02 | -0.09 | -0.02 | 2.59 | 2.56 | 2.85 | -0.10 | -0.01 | -0.10 | 1.513 | 0.881 | 98.25 | 14.7 |
| 11.1 | 1.51 | 1.48 | 1.45 | 0.00 | 0.05 | 0.04 | 2.63 | 2.65 | 2.62 | 0.00 | -0.06 | 0.07 | 1.500 | 0.877 | 98.72 | 14.5 |
| 11.2 | 1.56 | 1.44 | 1.17 | -0.06 | 0.05 | 0.02 | 2.51 | 2.63 | 2.69 | -0.04 | -0.03 | 0.03 | 1.475 | 0.885 | 100.52 | 14.7 |
| 11.3 | 1.50 | 1.26 | 1.36 | -0.02 | 0.07 | 0.04 | 2.57 | 2.67 | 2.68 | 0.00 | 0.01 | 0.08 | 1.475 | 0.894 | 102.40 | 14.8 |
| 11.4 | 1.45 | 1.35 | 1.29 | -0.04 | 0.05 | 0.01 | 2.59 | 2.56 | 2.43 | -0.06 | -0.06 | -0.02 | 1.455 | 0.868 | 100.28 | 14.2 |
| 11.5 | 1.48 | 1.27 | 1.35 | 0.08 | 0.15 | -0.09 | 2.60 | 2.55 | 2.53 | -0.11 | 0.10 | 0.06 | 1.461 | 0.876 | 102.10 | 14.4 |
| 11.6 | 1.40 | 1.36 | 1.21 | -0.03 | -0.03 | -0.14 | 2.62 | 2.58 | 2.63 | -0.04 | 0.11 | -0.03 | 1.458 | 0.895 | 105.28 | 14.8 |
| 11.7 | 1.35 | 1.21 | 1.17 | -0.07 | 0.03 | 0.07 | 2.78 | 2.65 | 2.53 | -0.02 | -0.06 | -0.01 | 1.444 | 0.917 | 108.79 | 15.3 |
| 11.8 | 1.24 | 1.17 | 1.24 | -0.05 | 0.05 | 0.04 | 2.75 | 2.71 | 2.55 | -0.01 | 0.11 | 0.05 | 1.441 | 0.926 | 110.80 | 15.4 |
| 11.9 | 0.99 | 1.12 | 1.09 | 0.05 | 0.00 | -0.07 | 2.75 | 2.56 | 2.60 | -0.06 | 0.10 | -0.07 | 1.398 | 0.942 | 113.65 | 15.8 |
| 12.0 | 0.94 | 1.01 | 1.02 | 0.04 | -0.02 | 0.00 | 2.56 | 2.70 | 2.62 | -0.02 | 0.03 | 0.00 | 1.378 | 0.953 | 115.86 | 16.0 |
| 12.1 | 0.89 | 0.99 | 0.90 | 0.02 | 0.00 | 0.00 | 2.45 | 2.51 | 2.50 | -0.07 | 0.02 | -0.05 | 1.338 | 0.929 | 113.88 | 15.4 |
| 12.2 | 1.01 | 0.80 | 0.93 | 0.06 | -0.05 | 0.03 | 2.44 | 2.68 | 2.55 | 0.00 | 0.09 | -0.09 | 1.347 | 0.949 | 117.35 | 15.9 |
| 12.3 | 0.89 | 0.79 | 0.87 | 0.04 | -0.08 | 0.04 | 2.47 | 2.42 | 2.46 | -0.03 | 0.00 | -0.03 | 1.312 | 0.933 | 116.28 | 15.6 |
| 12.4 | 0.82 | 0.91 | 0.86 | 0.00 | 0.00 | 0.03 | 2.37 | 2.29 | 2.34 | 0.07 | 0.01 | -0.07 | 1.295 | 0.901 | 113.24 | 14.8 |
| 12.5 | 0.90 | 0.92 | 0.97 | 0.06 | -0.02 | 0.05 | 2.32 | 2.32 | 2.26 | 0.00 | 0.07 | 0.05 | 1.306 | 0.880 | 111.52 | 14.3 |
| 12.6 | 0.91 | 0.86 | 0.93 | -0.01 | 0.03 | 0.00 | 2.28 | 2.31 | 2.28 | 0.01 | -0.09 | 0.05 | 1.296 | 0.884 | 112.86 | 14.3 |
| 12.7 | 0.91 | 0.79 | 0.80 | 0.01 | -0.03 | -0.07 | 2.34 | 2.39 | 2.29 | -0.05 | 0.06 | 0.00 | 1.288 | 0.909 | 117.06 | 15.0 |
| 12.8 | 0.79 | 0.66 | 0.84 | 0.01 | -0.01 | -0.06 | 2.30 | 2.23 | 2.23 | 0.00 | 0.05 | 0.01 | 1.252 | 0.899 | 116.59 | 14.8 |
| 12.9 | 0.76 | 0.68 | 0.75 | 0.01 | -0.08 | -0.01 | 2.33 | 2.19 | 2.26 | -0.03 | -0.09 | -0.08 | 1.246 | 0.906 | 118.48 | 15.0 |
| 13.0 | 0.68 | 0.64 | 0.70 | 0.07 | 0.00 | 0.01 | 2.13 | 2.06 | 2.23 | -0.03 | 0.03 | -0.05 | 1.208 | 0.887 | 116.85 | 14.7 |
| 13.1 | 0.63 | 0.73 | 0.65 | 0.03 | -0.01 | 0.01 | 2.06 | 2.15 | 2.15 | 0.04 | -0.01 | -0.08 | 1.203 | 0.881 | 116.94 | 14.5 |
| 13.2 | 0.85 | 0.65 | 0.79 | -0.03 | -0.02 | 0.03 | 2.15 | 2.05 | 2.08 | 0.04 | -0.01 | -0.04 | 1.223 | 0.856 | 114.54 | 13.8 |
| 13.3 | 0.70 | 0.64 | 0.71 | 0.00 | 0.07 | 0.02 | 2.06 | 2.07 | 2.03 | 0.00 | 0.04 | -0.05 | 1.194 | 0.861 | 116.07 | 14.0 |
| 13.4 | 0.68 | 0.60 | 0.75 | -0.04 | -0.05 | 0.08 | 2.14 | 1.99 | 2.12 | 0.01 | 0.02 | -0.04 | 1.198 | 0.871 | 118.27 | 14.3 |
| 13.5 | 0.69 | 0.76 | 0.64 | -0.04 | -0.04 | 0.07 | 2.04 | 1.95 | 2.04 | 0.08 | 0.00 | 0.01 | 1.188 | 0.847 | 115.84 | 13.7 |
| 13.6 | 0.64 | 0.70 | 0.66 | -0.02 | 0.05 | 0.00 | 2.04 | 2.07 | 1.98 | -0.03 | -0.02 | -0.08 | 1.184 | 0.857 | 118.19 | 14.0 |
| 13.7 | 0.56 | 0.59 | 0.68 | 0.00 | 0.00 | 0.02 | 2.02 | 1.96 | 2.06 | 0.01 | 0.04 | 0.01 | 1.165 | 0.865 | 120.05 | 14.3 |
| 13.8 | 0.66 | 0.67 | 0.60 | 0.05 | -0.04 | 0.05 | 1.92 | 2.02 | 2.01 | -0.06 | -0.01 | 0.03 | 1.167 | 0.850 | 118.84 | 13.9 |
| 13.9 | 0.64 | 0.57 | 0.52 | 0.01 | 0.00 | -0.02 | 1.91 | 1.87 | 2.00 | 0.04 | -0.05 | -0.05 | 1.138 | 0.847 | 119.35 | 13.9 |
| 14.0 | 0.59 | 0.53 | 0.48 | -0.05 | 0.05 | 0.03 | 1.82 | 1.89 | 1.88 | 0.01 | -0.01 | 0.04 | 1.112 | 0.839 | 119.00 | 13.9 |
| 14.1 | 0.53 | 0.52 | 0.54 | -0.02 | -0.04 | -0.01 | 1.87 | 1.81 | 1.84 | 0.00 | -0.01 | -0.02 | 1.106 | 0.833 | 119.04 | 13.8 |
| 14.2 | 0.52 | 0.56 | 0.51 | 0.00 | -0.01 | -0.01 | 1.80 | 1.77 | 1.81 | 0.03 | 0.03 | -0.04 | 1.095 | 0.819 | 117.82 | 13.4 |
| 14.3 | 0.49 | 0.53 | 0.48 | -0.02 | 0.04 | 0.01 | 1.74 | 1.73 | 1.82 | 0.01 | -0.03 | -0.07 | 1.081 | 0.815 | 118.17 | 13.4 |
| 14.4 | 0.49 | 0.47 | 0.36 | -0.04 | 0.00 | 0.08 | 1.75 | 1.77 | 1.80 | 0.02 | 0.02 | -0.01 | 1.065 | 0.833 | 121.52 | 14.1 |
| 14.5 | 0.49 | 0.54 | 0.42 | 0.02 | 0.07 | 0.07 | 1.75 | 1.65 | 1.65 | -0.03 | -0.01 | -0.02 | 1.056 | 0.795 | 116.82 | 13.1 |
| 14.6 | 0.54 | 0.58 | 0.55 | -0.03 | 0.03 | 0.00 | 1.56 | 1.56 | 1.51 | 0.00 | 0.04 | -0.05 | 1.048 | 0.736 | 108.91 | 11.5 |
| 14.7 | 0.49 | 0.59 | 0.56 | -0.02 | -0.03 | 0.06 | 1.61 | 1.59 | 1.53 | 0.04 | -0.03 | -0.03 | 1.052 | 0.749 | 111.52 | 11.8 |
| 14.8 | 0.56 | 0.58 | 0.59 | -0.02 | -0.07 | 0.10 | 1.49 | 1.60 | 1.57 | 0.01 | 0.01 | 0.00 | 1.057 | 0.734 | 110.09 | 11.4 |
| 14.9 | 0.55 | 0.65 | 0.57 | -0.02 | 0.01 | 0.01 | 1.51 | 1.56 | 1.54 | -0.02 | -0.05 | -0.02 | 1.058 | 0.727 | 109.75 | 11.2 |
| 15.0 | 0.62 | 0.61 | 0.60 | -0.02 | 0.01 | 0.07 | 1.49 | 1.54 | 1.47 | -0.04 | -0.01 | 0.01 | 1.055 | 0.711 | 108.06 | 10.8 |
| 15.1 | 0.59 | 0.61 | 0.59 | 0.01 | 0.02 | 0.04 | 1.50 | 1.51 | 1.47 | -0.08 | 0.03 | 0.02 | 1.050 | 0.712 | 108.93 | 10.8 |
| 15.5 | 0.75 | 0.66 | 0.68 | 0.03 | 0.01 | 0.05 | 1.34 | 1.38 | 1.38 | -0.04 | 0.02 | 0.03 | 1.055 | 0.646 | 101.44 | 9.1 |
| 16.0 | 0.87 | 0.84 | 0.77 | 0.03 | 0.02 | 0.00 | 1.39 | 1.43 | 1.46 | 0.01 | -0.01 | 0.05 | 1.112 | 0.641 | 103.92 | 8.7 |
| 16.5 | 0.80 | 0.74 | 0.76 | 0.00 | 0.03 | 0.03 | 1.44 | 1.41 | 1.36 | 0.01 | -0.02 | -0.03 | 1.089 | 0.645 | 107.92 | 8.9 |
| 17.0 | 0.86 | 0.87 | 0.79 | -0.01 | -0.04 | -0.02 | 1.68 | 1.51 | 1.52 | 0.01 | -0.05 | 0.06 | 1.145 | 0.686 | 118.20 | 9.7 |
| 17.5 | 0.69 | 0.76 | 0.77 | 0.03 | -0.02 | -0.01 | 1.65 | 1.68 | 1.65 | -0.01 | 0.01 | -0.04 | 1.131 | 0.734 | 130.17 | 10.9 |
| 18.0 | 0.50 | 0.49 | 0.59 | 0.03 | 0.05 | 0.03 | 1.44 | 1.59 | 1.46 | -0.03 | -0.03 | -0.01 | 1.028 | 0.729 | 132.97 | 11.5 |
| 18.5 | 0.56 | 0.60 | 0.59 | 0.03 | -0.02 | 0.01 | 1.53 | 1.52 | 1.47 | 0.02 | -0.01 | -0.02 | 1.048 | 0.718 | 134.64 | 11.0 |
| 19.0 | 0.47 | 0.50 | 0.54 | -0.01 | 0.03 | 0.01 | 1.59 | 1.56 | 1.67 | -0.01 | -0.04 | 0.01 | 1.046 | 0.768 | 147.82 | 12.4 |
| 19.5 | 0.30 | 0.38 | 0.32 | 0.01 | -0.01 | 0.02 | 1.68 | 1.59 | 1.62 | 0.02 | -0.03 | 0.01 | 0.999 | 0.816 | 161.33 | 14.3 |
| 20.0 | 0.01 | 0.05 | 0.07 | -0.04 | -0.02 | 0.05 | 1.59 | 1.66 | 1.71 | 0.04 | 0.00 | 0.01 | 0.921 | 0.898 | 181.95 | 18.1 |
| 20.5 | -0.15 | -0.16 | -0.18 | 0.00 | 0.03 | -0.01 | 1.20 | 1.17 | 1.12 | 0.04 | 0.04 | -0.02 | 0.711 | 0.819 | 170.26 | 21.0 |
| 21.0 | -0.06 | -0.12 | -0.12 | 0.04 | -0.03 | -0.01 | 0.98 | 1.00 | 0.94 | -0.03 | 0.01 | 0.00 | 0.662 | 0.733 | 156.01 | 19.7 |
| 21.5 | 0.00 | -0.04 | -0.01 | -0.01 | 0.00 | 0.01 | 0.72 | 0.69 | 0.72 | -0.01 | -0.01 | -0.02 | 0.590 | 0.605 | 131.78 | 18.5 |
| 22.0 | 0.16 | 0.16 | 0.18 | 0.00 | 0.00 | 0.02 | 0.65 | 0.63 | 0.62 | 0.00 | -0.03 | 0.01 | 0.641 | 0.494 | 110.08 | 12.7 |
| 22.5 | 0.35 | 0.34 | 0.29 | 0.02 | -0.01 | 0.01 | 0.64 | 0.77 | 0.68 | 0.02 | 0.00 | 0.01 | 0.740 | 0.468 | 106.82 | 8.9 |
| 23.0 | 0.41 | 0.27 | 0.33 | 0.01 | -0.01 | -0.06 | 0.89 | 0.81 | 0.94 | 0.02 | -0.02 | -0.04 | 0.799 | 0.551 | 128.35 | 9.9 |
| 23.5 | -0.04 | 0.03 | 0.01 | 0.00 | 0.01 | 0.00 | 0.60 | 0.61 | 0.61 | -0.04 | -0.02 | 0.01 | 0.551 | 0.549 | 130.86 | 18.6 |
| 24.0 | 0.17 | 0.18 | 0.16 | -0.01 | -0.02 | -0.01 | 0.52 | 0.50 | 0.54 | 0.01 | 0.01 | 0.01 | 0.600 | 0.435 | 105.70 | 12.7 |
| 24.5 | 0.23 | 0.24 | 0.22 | 0.00 | 0.01 | -0.01 | 0.51 | 0.52 | 0.51 | 0.02 | 0.00 | 0.00 | 0.632 | 0.408 | 101.40 | 10.7 |
| 25.0 | 0.28 | 0.28 | 0.28 | 0.00 | -0.01 | 0.00 | 0.45 | 0.44 | 0.45 | 0.01 | -0.01 | 0.01 | 0.634 | 0.353 | 89.54 | 9.3 |

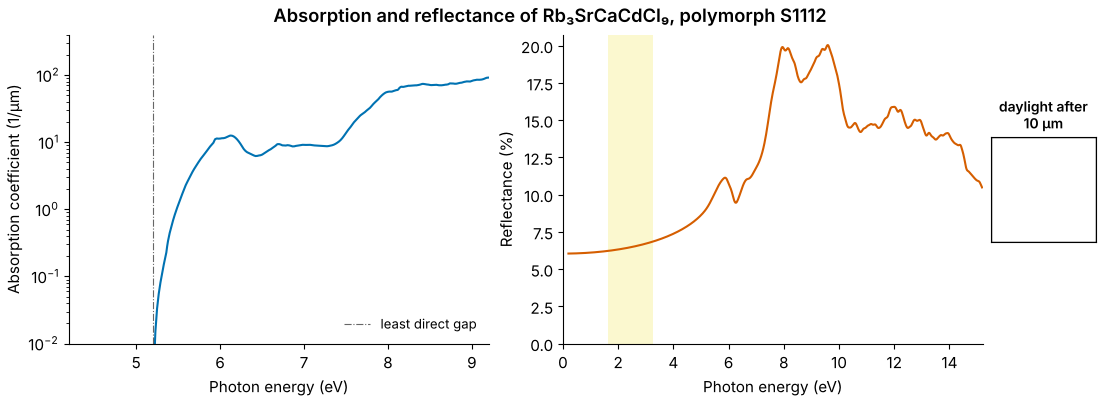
The absorption coefficient of the mean permittivity (left), and the reflectance face on as a mean over polarisations, smoothed by 0.05 eV (middle), moved up by 0.77 eV to HSE06's gap. Yellow marks the visible range. The square is the colour of daylight after 10 µm of the crystal, with no loss to reflection.

Daylight that has passed 10 µm of the crystal has the CIELAB coordinates L* 100, a* 0, b* 0, which is colourless. With no shift it has L* 100, a* 0, b* 0, which is colourless. Daylight and the eye are the CIE's standards, D65 and the observer of 1931.

These are the most prominent peaks of the mean ε₂ between bands below 15 eV, after smoothing by 0.1 eV. The shares are those of the transitions within 0.25 eV of each, by the shells on which they start and end.

| Energy (eV) | ε₂ | Largest shares |
| --- | --- | --- |
| 6.06 | 0.71 | Cl p → Cd s 60%, Cl p → Cl p 16% and Cl p → Cl s 8% |
| 9.40 | 3.85 | Cl p → Ca d 27%, Cl p → Sr d 17% and Cl p → Rb d 15% |

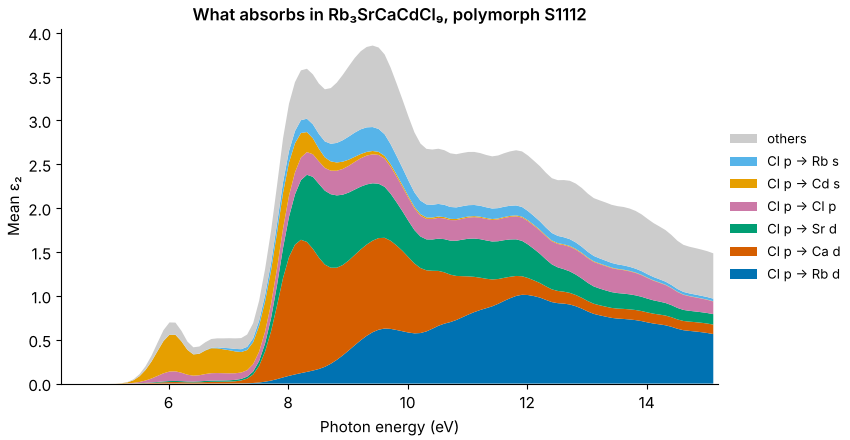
The mean ε₂, moved up by 0.77 eV to HSE06's gap, smoothed by 0.1 eV and split by the shells on which its transitions start and end. The shares are those at the coarser mesh's points, by the states' weights in the atoms' spheres.

#### Energy loss and films

A fast electron loses energy in proportion to −Im(1/ε), which peaks at a plasmon, where ε₁ passes through zero. A peak at which ε₁ stays far from zero comes from transitions between bands, and the main plasmon can lie above the range shown. Local fields, which are left out, move such peaks, and transitions above 30 eV count here only by their static part. The curve is highest near the end of its range, and isn't reliable there, since local fields can damp such a rise strongly and the calculated bands are running out.

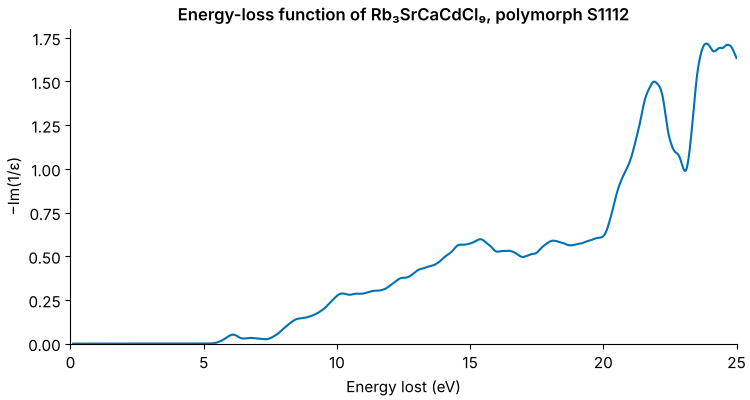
The loss function of the mean permittivity, as fast electrons would see it at small angles, moved up by 0.77 eV to HSE06's gap, smoothed by 0.1 eV.

| Peak (eV) | −Im(1/ε) | ε₁ there | ε₂ there |
| --- | --- | --- | --- |
| 21.90 | 1.50 | 0.12 | 0.62 |

A free-standing film of thickness d passes the share |(1 − r²) e^(iδ) / (1 − r² e^(2iδ))|² of the light, with r = (√ε − 1)/(√ε + 1) and δ = 2π √ε d/λ. The table gives it in %, for the mean permittivity.

| Wavelength (nm) | 50 nm | 200 nm | 1000 nm |
| --- | --- | --- | --- |
| 193 | 69.1 | 24.8 | 0.2 |
| 248 | 81.9 | 99.1 | 84.3 |
| 355 | 75.6 | 98.8 | 81.5 |
| 405 | 77.5 | 81.9 | 78.1 |
| 486 | 81.0 | 79.3 | 98.7 |
| 589 | 85.1 | 95.2 | 83.1 |
| 656 | 87.2 | 99.9 | 97.9 |
| 1064 | 94.2 | 80.7 | 96.5 |
| 1550 | 97.1 | 79.3 | 95.5 |
| 2500 | 98.8 | 87.0 | 83.5 |

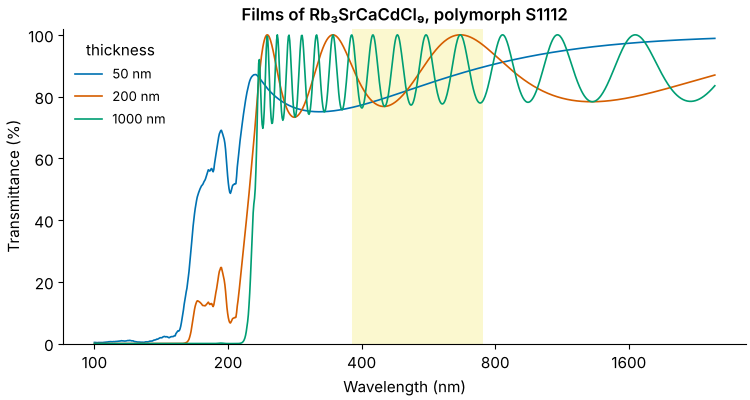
The transmittance of free-standing films of fine grains, with their interference fringes, moved up by 0.77 eV to HSE06's gap. Yellow marks the visible range.

#### Refractive index

Under the gap the principal indices are the roots of the tensor's eigenvalues, and the birefringence is the greatest less the least. The lattice's part, which lowers the index in the infrared, is left out.

| Wavelength (nm) | Least | Middle | Greatest | Mean | Birefringence |
| --- | --- | --- | --- | --- | --- |
| 248 | 1.825 | 1.832 | 1.835 | 1.831 | 0.010 |
| 355 | 1.716 | 1.719 | 1.721 | 1.719 | 0.005 |
| 405 | 1.699 | 1.701 | 1.704 | 1.701 | 0.005 |
| 486 | 1.683 | 1.685 | 1.687 | 1.685 | 0.004 |
| 589 | 1.672 | 1.673 | 1.676 | 1.674 | 0.004 |
| 656 | 1.667 | 1.669 | 1.671 | 1.669 | 0.004 |
| 1064 | 1.657 | 1.658 | 1.660 | 1.658 | 0.004 |
| 1550 | 1.653 | 1.654 | 1.657 | 1.655 | 0.004 |
| 2500 | 1.651 | 1.653 | 1.655 | 1.653 | 0.004 |
| 5000 | 1.650 | 1.652 | 1.654 | 1.652 | 0.004 |

The Abbe number is (n₅₈₉ − 1)/(n₄₈₆ − n₆₅₆) = 0.6737/0.01558 = 43. Infrared phonons and excitons, which are missing, would both lower it.

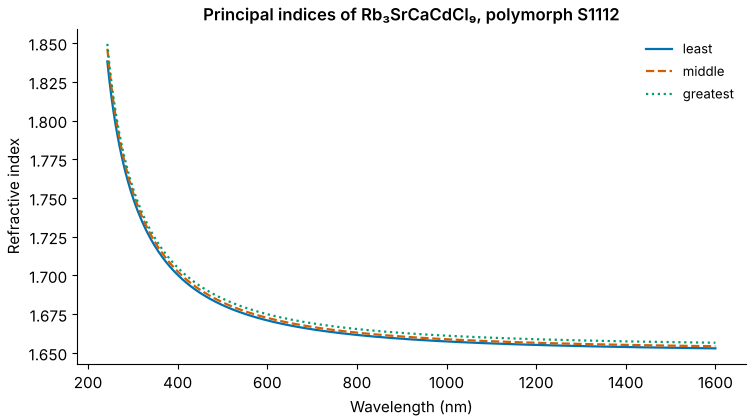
The three principal refractive indices where the crystal doesn't absorb by direct transitions, moved up by 0.77 eV to HSE06's gap. The lattice's part is left out.

Up to 3.90 eV the mean permittivity fits Sellmeier's form n² = 1.6291 + 1.0993 λ²/(λ² − 0.02152), with λ in µm, and misses by 1.2e-04 as a root mean square. From it come the group index, n − λ dn/dλ, and the dispersion of the group velocity, λ³/(2πc²) d²n/dλ². The lattice's part, which turns the dispersion negative in the infrared, is left out.

| Wavelength (nm) | Index | Group index | Dispersion (fs²/mm) |
| --- | --- | --- | --- |
| 355 | 1.719 | 1.878 | 373 |
| 405 | 1.701 | 1.814 | 285 |
| 486 | 1.685 | 1.757 | 208 |
| 589 | 1.674 | 1.720 | 156 |
| 656 | 1.669 | 1.706 | 135 |
| 1064 | 1.658 | 1.671 | 76 |
| 1550 | 1.655 | 1.661 | 50 |
| 2500 | 1.653 | 1.655 | 31 |

#### Excitons

The gap is indirect, so this is the exciton between the two band edges, and not the one that light makes directly. The band structure's run gave the edges' curvatures along x, y and z, as inverse masses in units of the free electron's: 0.010, 0.577, 0.294 for holes and 1.648, 1.911, 0.829 for electrons. Their means are 0.294 and 1.463, so the reduced mass is μ = 1/(0.294 + 1.463) = 0.569. With the electronic permittivity ε = 2.73, the hydrogen model binds an exciton by 13.606 eV × μ/ε² = 1041 meV, at a radius of 0.529 Å × ε/μ = 2.5 Å. That radius is under 8 Å, the least at which the model is trusted here, so the number only says that the exciton is tightly bound.

#### Error bars

Each value was found again from the coarser mesh's spectrum, and with the gap raised by its own error bar. Its error bar is the root of the sum of the two changes' squares. That covers the sampling of the Brillouin zone alone, and not along a₂ and a₃, where both meshes have the same count. The last column has each value with r²SCAN+rVV10's own gap, and so shows how much it hangs on the functional. Neither covers excitons, local fields or the lattice's motion.

|  | Finer mesh | Coarser mesh | Gap raised by its error bar | ± | With no shift |
| --- | --- | --- | --- | --- | --- |
| Mean electronic permittivity after the shift | 2.728 | 2.724 | 2.725 | 0.006 | 2.857 |
| Least principal permittivity | 2.723 | 2.718 | 2.720 | 0.006 | 2.851 |
| Greatest principal permittivity | 2.735 | 2.730 | 2.732 | 0.006 | 2.864 |
| Mean index at 589 nm | 1.6737 | 1.6722 | 1.6726 | 0.0018 | 1.7186 |
| Birefringence at 589 nm without local fields | 0.0040 | 0.0041 | 0.0040 | 0.0001 | 0.0047 |
| Abbe number | 43.2 | 43.2 | 43.5 | 0.2 | 34.9 |
| Energy at which absorption first reaches 1 per µm (eV) | 5.482 | 5.486 | 5.502 | 0.020 | 4.736 |
| Absorption 0.5 eV above the least direct gap (1/µm) | 4.15 | 4.13 | 4.16 | 0.02 | 3.56 |
| Absorption 1 eV above the least direct gap (1/µm) | 11.15 | 10.67 | 11.18 | 0.48 | 9.70 |
| Reflectance at 589 nm (%) | 6.35 | 6.33 | 6.33 | 0.03 | 6.99 |

The error bar of HSE06's gaps is the 0.0201 eV between its two meshes, and covers the mesh alone.

#### Limits

The shift rests on HSE06. Another hybrid can give another gap, which the error bars don't cover.

The exciton's radius is too small for the hydrogen model, so its binding is only a rough size.

Local fields differ between the axes, so they can change the birefringence by far more than its error bar here. A self-consistent response to a field includes them, and this spectrum doesn't.

```

mean index at 589 nm: 1.682, not 1.674 (0.5% more)
local fields are still left out, and the other values, tables and pictures keep the first bands
wall time: 2885 s on 16 CPU cores (AMD EPYC)
```

Further known sources of error: the limited number of empty bands.

## Carrier masses of Rb3SrCaCdCl9 (S1112)

The bands are VASP's, in r²SCAN, with a Hubbard U where the polymorph has one.

The values are those of state S1112, which stands for the polymorph.

### The bands

The cell, in Å, is the one relaxed in r²SCAN+rVV10, with 60 atoms. Tensors below are in its Cartesian frame, directions in square brackets are the nearest short multiples of its vectors, within 8°, and k-points are fractions of its reciprocal vectors.

```
   10.5788     0.0005     0.0001
    0.0407    10.6514    -0.0060
    5.2544     5.2815    15.9072
```

The density was found in r²SCAN without spin–orbit coupling, in VASP, with plane waves to 500 eV on a 3×3×2 mesh. rVV10, which serves the forces, is left out. The last run stopped on the change in energy, with the density's residual still at 0.056.

VASP printed these iterations, with the energy, its change and the residuals:

```
       N       E                     dE             d eps       ncg     rms          rms(c)
DAV:   1    -0.756860943702E+03   -0.75686E+03   -0.12441E+01  7185   0.870E+00    0.690E+01
DAV:   2    -0.756779567673E+03    0.81376E-01   -0.13485E+00  9495   0.335E+00    0.119E+01
DAV:   3    -0.756823502498E+03   -0.43935E-01   -0.43134E-01 11580   0.102E+00    0.199E+01
DAV:   4    -0.756823141096E+03    0.36140E-03   -0.29725E-02  9660   0.394E-01    0.161E+01
DAV:   5    -0.756849432308E+03   -0.26291E-01   -0.27160E-01  9900   0.612E-01    0.386E+01
DAV:   6    -0.756823738566E+03    0.25694E-01   -0.59819E-02  8955   0.391E-01    0.222E+01
DAV:   7    -0.756822423615E+03    0.13150E-02   -0.10970E-01 10680   0.261E-01    0.152E+00
DAV:   8    -0.756823493801E+03   -0.10702E-02   -0.69031E-03  6090   0.133E-01    0.857E-01
DAV:   9    -0.756823678204E+03   -0.18440E-03   -0.74104E-04  5580   0.640E-02    0.255E+00
DAV:  10    -0.756823607370E+03    0.70834E-04   -0.15243E-04  5010   0.430E-02    0.223E+00
DAV:  11    -0.756823484547E+03    0.12282E-03   -0.19276E-04  5610   0.344E-02    0.118E+00
DAV:  12    -0.756823455064E+03    0.29483E-04   -0.11132E-04  4680   0.309E-02    0.564E-01
DAV:  13    -0.756823457450E+03   -0.23867E-05   -0.26639E-05  3930   0.254E-02
   1 F= -.75682346E+03 E0= -.75682346E+03  d E =-.604157E-29
```

Transport needs the bands' slopes within a few kT of each edge, which a uniform mesh smooths over where a valley is narrow. So the levels were found on a 4×4×4 mesh, and its spacing was then halved, up to three times, wherever a band bends sharply near an edge. That gave 56 distinct k-points, 36 of them on the uniform mesh. 73 valence and 3 conduction bands come within 1.2 eV of the edges, and BoltzTraP2 fitted each by a Fourier series that reaches 117 Å in real space. The density, the levels and the fit took 6871 s on 60 CPUs (Intel Xeon).

These are the levels in eV that VASP returned at those k-points, beginning with the nearest to either edge. V1 is the highest valence level and C1 the lowest conduction level.

| k | V3 | V2 | V1 | C1 | C2 | C3 |
| --- | --- | --- | --- | --- | --- | --- |
| (0, 0, 0) | −0.3536 | −0.3305 | −0.2838 | 4.1724 | 4.8819 | 5.1349 |
| (0, 0, 0.5) | −0.3611 | −0.3348 | −0.2621 | 4.2267 | 4.7506 | 5.2198 |
| (0.25, 0, 0.5) | −0.3830 | −0.3347 | −0.2630 | 4.3213 | 4.8708 | 5.2894 |
| (0.5, 0, 0.5) | −0.3377 | −0.3249 | −0.2636 | 4.4275 | 5.0051 | 5.3687 |
| (0.5, 0, 0.25) | −0.3498 | −0.3162 | −0.2637 | 4.4271 | 5.0078 | 5.3677 |
| (0.5, 0, 0) | −0.3501 | −0.3076 | −0.2649 | 4.4271 | 5.0092 | 5.3681 |
| (0, 0, 0.375) | −0.3593 | −0.3361 | −0.2649 | 4.2179 | 4.7677 | 5.2104 |
| (0.125, 0, 0.375) | −0.3631 | −0.3377 | −0.2665 | 4.2390 | 4.8140 | 5.2223 |
| (0.25, 0, −0.25) | −0.3701 | −0.3333 | −0.2671 | 4.3211 | 4.8729 | 5.2889 |
| (0, 0, 0.125) | −0.3524 | −0.3336 | −0.2800 | 4.1797 | 4.8590 | 5.1518 |
| (0.125, 0, −0.25) | −0.3614 | −0.3373 | −0.2702 | 4.2388 | 4.8156 | 5.2218 |
| (0, 0, 0.25) | −0.3539 | −0.3374 | −0.2719 | 4.1980 | 4.8108 | 5.1845 |
| (0.125, 0, 0.25) | −0.3614 | −0.3365 | −0.2744 | 4.2200 | 4.8593 | 5.1932 |
| (0.25, 0, 0.25) | −0.3638 | −0.3354 | −0.2756 | 4.2947 | 4.9362 | 5.2466 |
| (0, 0.125, 0.375) | −0.3643 | −0.3414 | −0.2776 | 4.2466 | 4.8041 | 5.2220 |
| (0.125, 0, −0.125) | −0.3563 | −0.3352 | −0.2782 | 4.2199 | 4.8611 | 5.1925 |
| (0.25, 0, 0) | −0.3610 | −0.3318 | −0.2798 | 4.2946 | 4.9387 | 5.2456 |
| (0.125, −0.125, 0.25) | −0.3709 | −0.3444 | −0.2812 | 4.2655 | 4.8545 | 5.2301 |
| (0, 0.125, −0.25) | −0.3618 | −0.3469 | −0.2813 | 4.2453 | 4.8066 | 5.2209 |
| (0.125, 0, 0.125) | −0.3614 | −0.3332 | −0.2817 | 4.2073 | 4.8964 | 5.1669 |
| (0.125, −0.125, −0.25) | −0.3591 | −0.3430 | −0.2817 | 4.2666 | 4.8536 | 5.2307 |
| (0.125, 0.125, 0.375) | −0.3715 | −0.3395 | −0.2819 | 4.2674 | 4.8518 | 5.2318 |
| (0.125, 0, 0) | −0.3577 | −0.3322 | −0.2833 | 4.2073 | 4.8972 | 5.1665 |
| (0, 0.125, 0.25) | −0.3622 | −0.3376 | −0.2851 | 4.2266 | 4.8509 | 5.1913 |
| (0, 0.125, −0.125) | −0.3615 | −0.3417 | −0.2892 | 4.2254 | 4.8537 | 5.1898 |
| (0.125, 0.125, −0.125) | −0.3652 | −0.3427 | −0.2906 | 4.2660 | 4.8562 | 5.2298 |
| (0.125, −0.125, 0) | −0.3650 | −0.3372 | −0.2909 | 4.2434 | 4.9162 | 5.1862 |
| (0, 0.125, 0.125) | −0.3630 | −0.3336 | −0.2922 | 4.2131 | 4.8895 | 5.1635 |
| (0, 0.125, 0) | −0.3633 | −0.3345 | −0.2941 | 4.2126 | 4.8908 | 5.1626 |
| (0.125, 0.125, 0.125) | −0.3674 | −0.3336 | −0.2968 | 4.2438 | 4.9171 | 5.1858 |
| (0.25, −0.25, 0.5) | −0.3775 | −0.3519 | −0.3022 | 4.4623 | 4.9127 | 5.3763 |
| (0, 0.25, 0.5) | −0.3743 | −0.3518 | −0.3044 | 4.3623 | 4.8194 | 5.2906 |
| (0.5, 0.25, 0.5) | −0.3479 | −0.3337 | −0.3055 | 4.5593 | 5.0510 | 5.4494 |
| (0, 0.25, −0.25) | −0.3829 | −0.3621 | −0.3066 | 4.3602 | 4.8225 | 5.2910 |
| (0.25, −0.25, 0.25) | −0.3822 | −0.3548 | −0.3069 | 4.4448 | 4.9488 | 5.3508 |
| (0.5, 0.25, −0.25) | −0.3502 | −0.3352 | −0.3093 | 4.5606 | 5.0482 | 5.4519 |
| (0.5, 0.25, 0.25) | −0.3613 | −0.3241 | −0.3095 | 4.5589 | 5.0539 | 5.4485 |
| (0.5, 0.25, 0) | −0.3698 | −0.3296 | −0.3100 | 4.5602 | 5.0510 | 5.4512 |
| (0.5, 0.5, 0.5) | −0.3813 | −0.3476 | −0.3102 | 4.8670 | 4.9042 | 5.5650 |
| (0.25, −0.25, −0.25) | −0.3614 | −0.3549 | −0.3120 | 4.4463 | 4.9487 | 5.3494 |
| (0.25, 0.25, −0.25) | −0.3832 | −0.3528 | −0.3126 | 4.4655 | 4.9097 | 5.3786 |
| (0.5, 0.5, 0.25) | −0.3789 | −0.3525 | −0.3134 | 4.8670 | 4.9051 | 5.5656 |
| (0.25, 0.25, 0.5) | −0.3830 | −0.3444 | −0.3144 | 4.4486 | 4.9449 | 5.3512 |
| (0.25, −0.25, 0) | −0.3676 | −0.3547 | −0.3149 | 4.4301 | 4.9879 | 5.3197 |
| (0, 0.25, 0.25) | −0.3748 | −0.3427 | −0.3157 | 4.3281 | 4.8957 | 5.2354 |
| (0, 0.25, 0) | −0.3791 | −0.3460 | −0.3192 | 4.3263 | 4.8990 | 5.2350 |
| (0.5, 0.5, 0) | −0.3732 | −0.3569 | −0.3207 | 4.8668 | 4.9058 | 5.5669 |
| (0.25, 0.25, 0.25) | −0.3748 | −0.3486 | −0.3221 | 4.4308 | 4.9897 | 5.3178 |
| (0.25, 0.25, 0) | −0.3732 | −0.3563 | −0.3252 | 4.4463 | 4.9512 | 5.3499 |
| (0, 0.5, 0.5) | −0.3853 | −0.3631 | −0.3380 | 4.6726 | 4.7107 | 5.3516 |
| (0.25, 0.5, 0.5) | −0.3704 | −0.3549 | −0.3452 | 4.7648 | 4.8017 | 5.4458 |
| (0, 0.5, 0.25) | −0.3862 | −0.3600 | −0.3456 | 4.6571 | 4.7259 | 5.3644 |
| (0.25, 0.5, 0.25) | −0.3715 | −0.3578 | −0.3482 | 4.7507 | 4.8154 | 5.4671 |
| (0.25, 0.5, 0) | −0.3739 | −0.3609 | −0.3507 | 4.7493 | 4.8174 | 5.4705 |
| (0.25, 0.5, −0.25) | −0.3635 | −0.3589 | −0.3508 | 4.7626 | 4.8046 | 5.4475 |
| (0, 0.5, 0) | −0.3843 | −0.3635 | −0.3509 | 4.6483 | 4.7342 | 5.3922 |

BoltzTraP2 returned −0.2620 eV for the valence band's top and 4.1724 eV for the conduction band's bottom. Their difference is a gap of 4.434 eV, against 4.412 eV in the run that relaxed the cell, which had rVV10 and other settings. A semilocal gap is too narrow, and a hybrid functional widens it by mixing in exact exchange. In separate runs in our DFT code, the dielectric-dependent hybrid of r²SCAN made this state's gap 2.826 eV wider than r²SCAN did, so for transport the two sides were moved that much further apart. That matters only for carriers that heat excites across it, and leaves the masses as they are.

A series can swing between its points, so 36 further k-points beside the edges were calculated and kept out of the fit:

| k | V1 calculated | V1 fitted | C1 calculated | C1 fitted |
| --- | --- | --- | --- | --- |
| (0.007, −0.018, −0.011) | −0.2840 | −0.2839 | 4.1734 | 4.1735 |
| (−0.039, −0.013, 0.028) | −0.2836 | −0.2836 | 4.1776 | 4.1777 |
| (−0.024, 0.048, −0.071) | −0.2837 | −0.2836 | 4.1825 | 4.1831 |
| (−0.102, 0.088, 0.057) | −0.2861 | −0.2859 | 4.2159 | 4.2170 |
| (0.007, −0.018, 0.239) | −0.2728 | −0.2728 | 4.1979 | 4.1979 |
| (−0.039, −0.013, 0.278) | −0.2696 | −0.2697 | 4.2107 | 4.2108 |
| (−0.024, 0.048, 0.179) | −0.2784 | −0.2782 | 4.1921 | 4.1929 |
| (−0.102, 0.088, 0.307) | −0.2731 | −0.2729 | 4.2480 | 4.2483 |
| (0.007, −0.018, 0.489) | −0.2624 | −0.2623 | 4.2275 | 4.2274 |
| (−0.039, −0.013, −0.472) | −0.2626 | −0.2626 | 4.2284 | 4.2281 |
| (−0.024, 0.048, 0.429) | −0.2647 | −0.2647 | 4.2294 | 4.2289 |
| (−0.102, 0.088, −0.443) | −0.2678 | −0.2678 | 4.2618 | 4.2587 |
| (0.257, −0.018, −0.011) | −0.2788 | −0.2789 | 4.3013 | 4.3008 |
| (0.211, −0.013, 0.028) | −0.2817 | −0.2817 | 4.2621 | 4.2624 |
| (0.226, 0.048, −0.071) | −0.2813 | −0.2812 | 4.2904 | 4.2896 |
| (0.148, 0.088, 0.057) | −0.2920 | −0.2917 | 4.2385 | 4.2386 |
| (0.257, −0.018, 0.239) | −0.2754 | −0.2755 | 4.3005 | 4.3001 |
| (0.211, −0.013, 0.278) | −0.2734 | −0.2734 | 4.2716 | 4.2721 |
| (0.226, 0.048, 0.179) | −0.2834 | −0.2832 | 4.2772 | 4.2759 |
| (0.148, 0.088, 0.307) | −0.2802 | −0.2803 | 4.2514 | 4.2516 |
| (0.257, −0.018, 0.489) | −0.2630 | −0.2631 | 4.3263 | 4.3259 |
| (0.211, −0.013, −0.472) | −0.2621 | −0.2620 | 4.3001 | 4.2997 |
| (0.226, 0.048, 0.429) | −0.2689 | −0.2692 | 4.3016 | 4.3004 |
| (0.148, 0.088, −0.443) | −0.2696 | −0.2700 | 4.2830 | 4.2791 |
| (−0.493, −0.018, −0.011) | −0.2653 | −0.2654 | 4.4277 | 4.4272 |
| (0.461, −0.013, 0.028) | −0.2659 | −0.2660 | 4.4227 | 4.4217 |
| (0.476, 0.048, −0.071) | −0.2667 | −0.2677 | 4.4318 | 4.4285 |
| (0.398, 0.088, 0.057) | −0.2789 | −0.2797 | 4.4164 | 4.4074 |
| (−0.493, −0.018, 0.239) | −0.2637 | −0.2639 | 4.4284 | 4.4279 |
| (0.461, −0.013, 0.278) | −0.2655 | −0.2656 | 4.4208 | 4.4199 |
| (0.476, 0.048, 0.179) | −0.2679 | −0.2683 | 4.4288 | 4.4254 |
| (0.398, 0.088, 0.307) | −0.2776 | −0.2783 | 4.4123 | 4.4028 |
| (−0.493, −0.018, 0.489) | −0.2639 | −0.2640 | 4.4281 | 4.4276 |
| (0.461, −0.013, −0.472) | −0.2633 | −0.2635 | 4.4250 | 4.4242 |
| (0.476, 0.048, 0.429) | −0.2664 | −0.2669 | 4.4299 | 4.4266 |
| (0.398, 0.088, −0.443) | −0.2710 | −0.2732 | 4.4236 | 4.4143 |

Over all the bands, weighted by how near each level is to its edge, the root mean square miss is 1.7 meV. The series doesn't overshoot the calculated edges.

### Valleys and band edges

A valley is a minimum of a band's distance from the gap. Minima with a barrier of under 15 meV between them count as one valley, which is placed at a point of symmetry if it holds one, and its depth is that of its lowest point. These lie within 0.3 eV of their edge. Copies are those that symmetry makes, less any that are joined in that way, and more copies or bands hold more carriers at the same energy.

| Carriers | k | Depth (eV) | Copies | Bands |
| --- | --- | --- | --- | --- |
| holes | (0, 0, 0.5) | 0.000 | 1 | 1 |
| holes | (0.5, 0, 0) | 0.046 | 1 | 1 |
| holes | (0.5, 0, 0.5) | 0.076 | 1 | 1 |
| holes | (0, 0, 0) | 0.100 | 1 | 1 |
| holes | (0, 0, 0) | 0.123 | 1 | 1 |
| holes | (0, 0, 0) | 0.139 | 1 | 1 |
| holes | (0, 0, 0.5) | 0.152 | 1 | 1 |
| holes | (0.5, 0.5, 0.5) | 0.171 | 1 | 2 |
| holes | (0, 0, 0.5) | 0.197 | 1 | 1 |
| holes | (0.5, 0.5, 0) | 0.203 | 1 | 3 |
| electrons | (0, 0, 0) | 0.000 | 1 | 1 |

The highest valence band is 0.09 eV wide among the calculated points, and the lowest conduction band 0.69 eV.

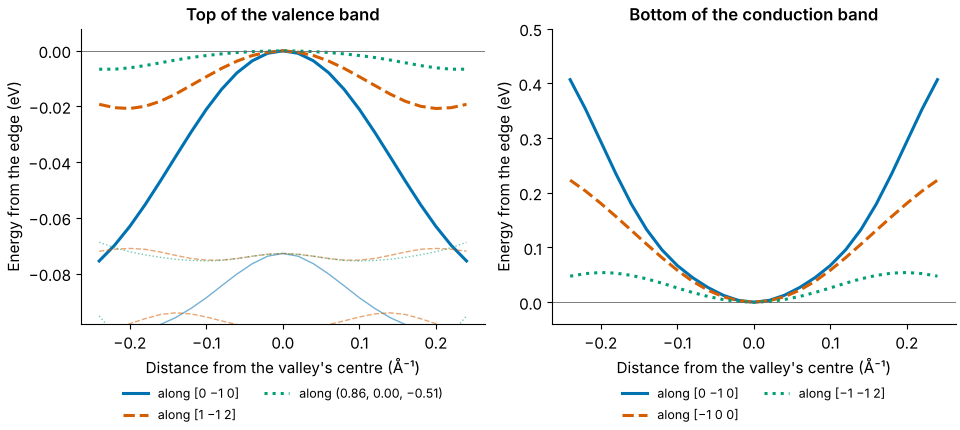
The interpolated bands of Rb3SrCaCdCl9 (S1112) near each edge, in r²SCAN, along the three principal axes of that side's conductivity. Thick lines are the band at the edge, and thin ones any of the next three that come into view. The two panels have their own scales.

The band at the holes' edge, in eV from that edge, through k = (0, 0, 0.5):

| Distance (Å⁻¹) | Along [0 −1 0] | Along [1 −1 2] | Along (0.86, 0.00, −0.51) |
| --- | --- | --- | --- |
| −0.24 | −0.0755 | −0.0193 | −0.0067 |
| −0.22 | −0.0699 | −0.0205 | −0.0067 |
| −0.20 | −0.0631 | −0.0208 | −0.0062 |
| −0.18 | −0.0553 | −0.0200 | −0.0054 |
| −0.16 | −0.0468 | −0.0182 | −0.0044 |
| −0.14 | −0.0380 | −0.0156 | −0.0034 |
| −0.12 | −0.0293 | −0.0125 | −0.0025 |
| −0.10 | −0.0211 | −0.0094 | −0.0018 |
| −0.08 | −0.0139 | −0.0064 | −0.0012 |
| −0.06 | −0.0080 | −0.0038 | −0.0007 |
| −0.04 | −0.0037 | −0.0018 | −0.0004 |
| −0.02 | −0.0010 | −0.0006 | −0.0002 |
| 0.00 | −0.0001 | −0.0001 | −0.0001 |
| 0.02 | −0.0010 | −0.0006 | −0.0002 |
| 0.04 | −0.0037 | −0.0018 | −0.0004 |
| 0.06 | −0.0080 | −0.0038 | −0.0007 |
| 0.08 | −0.0139 | −0.0064 | −0.0012 |
| 0.10 | −0.0211 | −0.0094 | −0.0018 |
| 0.12 | −0.0293 | −0.0125 | −0.0025 |
| 0.14 | −0.0380 | −0.0156 | −0.0034 |
| 0.16 | −0.0468 | −0.0182 | −0.0044 |
| 0.18 | −0.0553 | −0.0200 | −0.0054 |
| 0.20 | −0.0631 | −0.0208 | −0.0062 |
| 0.22 | −0.0699 | −0.0205 | −0.0067 |
| 0.24 | −0.0755 | −0.0193 | −0.0067 |

Its rise is its mean move away from the gap at ±0.04 Å⁻¹, and a parabola has m/mₑ = 3.81 eV Å² × k² over that rise. These masses are the fitted series' at this one point, and the next section's average over all the warm carriers. A rise that is smaller than the fit's miss of 1.7 meV gives only a rough one.

| Along | Rise (meV) | Mass (mₑ) |
| --- | --- | --- |
| [0 −1 0] | 3.60 | 1.7 |
| [1 −1 2] | 1.70 | 3.6 |
| (0.86, 0.00, −0.51) | 0.30 | 20 |

The band at the electrons' edge, in eV from that edge, through k = (0, 0, 0):

| Distance (Å⁻¹) | Along [0 −1 0] | Along [−1 0 0] | Along [−1 −1 2] |
| --- | --- | --- | --- |
| −0.24 | 0.4068 | 0.2231 | 0.0476 |
| −0.22 | 0.3532 | 0.2033 | 0.0523 |
| −0.20 | 0.2938 | 0.1807 | 0.0543 |
| −0.18 | 0.2342 | 0.1564 | 0.0531 |
| −0.16 | 0.1793 | 0.1313 | 0.0490 |
| −0.14 | 0.1327 | 0.1060 | 0.0427 |
| −0.12 | 0.0957 | 0.0814 | 0.0348 |
| −0.10 | 0.0671 | 0.0585 | 0.0261 |
| −0.08 | 0.0449 | 0.0383 | 0.0178 |
| −0.06 | 0.0269 | 0.0220 | 0.0105 |
| −0.04 | 0.0127 | 0.0100 | 0.0049 |
| −0.02 | 0.0033 | 0.0026 | 0.0013 |
| 0.00 | 0.0000 | 0.0000 | 0.0000 |
| 0.02 | 0.0033 | 0.0026 | 0.0013 |
| 0.04 | 0.0127 | 0.0100 | 0.0049 |
| 0.06 | 0.0269 | 0.0220 | 0.0105 |
| 0.08 | 0.0449 | 0.0383 | 0.0178 |
| 0.10 | 0.0671 | 0.0585 | 0.0261 |
| 0.12 | 0.0957 | 0.0814 | 0.0348 |
| 0.14 | 0.1327 | 0.1060 | 0.0427 |
| 0.16 | 0.1793 | 0.1313 | 0.0490 |
| 0.18 | 0.2342 | 0.1564 | 0.0531 |
| 0.20 | 0.2938 | 0.1807 | 0.0543 |
| 0.22 | 0.3532 | 0.2033 | 0.0523 |
| 0.24 | 0.4068 | 0.2231 | 0.0476 |

Its rises and masses are found in the same way.

| Along | Rise (meV) | Mass (mₑ) |
| --- | --- | --- |
| [0 −1 0] | 12.70 | 0.48 |
| [−1 0 0] | 10.00 | 0.61 |
| [−1 −1 2] | 4.90 | 1.2 |

### Effective masses

The mass that counts for conduction averages over every valley and band that the carriers occupy. With one time τ between collisions, σ = ne²τ/m, so the calculated σ/τ and n give the tensor 1/m without any knowledge of τ.

For holes at 300 K, BoltzTraP2 returned these densities and conductivities, with σ/τ in 10¹⁶ S/(m s):

| Fermi level into the band (eV) | Holes per cm³ | xx | xy | xz | yy | yz | zz |
| --- | --- | --- | --- | --- | --- | --- | --- |
| −0.270 | 1.13×10¹⁶ | 0.0009 | 0.0000 | 0.0001 | 0.0093 | 0.0001 | 0.0010 |
| −0.250 | 2.46×10¹⁶ | 0.0020 | 0.0001 | 0.0002 | 0.0203 | 0.0002 | 0.0023 |
| −0.230 | 5.33×10¹⁶ | 0.0043 | 0.0002 | 0.0005 | 0.0439 | 0.0004 | 0.0049 |
| −0.210 | 1.16×10¹⁷ | 0.0094 | 0.0005 | 0.0011 | 0.0952 | 0.0010 | 0.0106 |
| −0.190 | 2.51×10¹⁷ | 0.0203 | 0.0010 | 0.0024 | 0.2063 | 0.0021 | 0.0230 |
| −0.170 | 5.43×10¹⁷ | 0.0440 | 0.0023 | 0.0051 | 0.4468 | 0.0045 | 0.0498 |
| −0.150 | 1.18×10¹⁸ | 0.0954 | 0.0049 | 0.0111 | 0.9674 | 0.0098 | 0.1078 |
| −0.130 | 2.55×10¹⁸ | 0.2066 | 0.0106 | 0.0240 | 2.0916 | 0.0212 | 0.2329 |
| −0.110 | 5.50×10¹⁸ | 0.4467 | 0.0231 | 0.0515 | 4.5085 | 0.0455 | 0.5015 |
| −0.090 | 1.19×10¹⁹ | 0.9627 | 0.0507 | 0.1096 | 9.6560 | 0.0968 | 1.0716 |
| −0.070 | 2.53×10¹⁹ | 2.0617 | 0.1123 | 0.2283 | 20.4019 | 0.2015 | 2.2537 |
| −0.050 | 5.34×10¹⁹ | 4.3591 | 0.2530 | 0.4556 | 41.9292 | 0.4014 | 4.5899 |

Between those rows, the 1.0×10¹⁷ holes per cm³ of a net doping of 10¹⁷ have this σ/τ, in the same unit:

```
    0.008106     0.000414     0.000945
    0.000414     0.082323     0.000836
    0.000945     0.000836     0.009174
```

Dividing by ne²/mₑ = 0.2818, also in that unit, gives 1/m in 1/mₑ:

```
    0.02877     0.00147     0.00335
    0.00147     0.29214     0.00297
    0.00335     0.00297     0.03256
```

Its principal masses are 3.4 along [0 1 0], 29 along [1 −1 2] and over 30 along (0.86, 0.00, −0.50). The conductivity mass of grains side by side is their harmonic mean, 8.49 mₑ. The Fermi level lies 0.214 eV from the edge, inside the gap, where one parabolic band of free electrons would hold 6.44×10¹⁵ per cm³. The density-of-states mass is therefore (1.00×10¹⁷/6.44×10¹⁵)^(2/3) = 6.23 mₑ.

With four different tenths of the k-points left out of the fit, though never the two at the edges, the conductivity mass is 8.583, 8.503, 8.684 and 8.589. Its largest change, 0.20 mₑ, is taken as the error from the sampling.

For electrons at 300 K, BoltzTraP2 returned these densities and conductivities, with σ/τ in 10¹⁶ S/(m s):

| Fermi level into the band (eV) | Electrons per cm³ | xx | xy | xz | yy | yz | zz |
| --- | --- | --- | --- | --- | --- | --- | --- |
| −0.190 | 1.22×10¹⁶ | 0.0475 | 0.0005 | 0.0000 | 0.0605 | 0.0002 | 0.0122 |
| −0.170 | 2.64×10¹⁶ | 0.1029 | 0.0010 | 0.0000 | 0.1312 | 0.0005 | 0.0264 |
| −0.150 | 5.72×10¹⁶ | 0.2230 | 0.0022 | −0.0001 | 0.2844 | 0.0011 | 0.0571 |
| −0.130 | 1.24×10¹⁷ | 0.4827 | 0.0048 | −0.0002 | 0.6157 | 0.0024 | 0.1235 |
| −0.110 | 2.68×10¹⁷ | 1.0436 | 0.0103 | −0.0004 | 1.3313 | 0.0052 | 0.2668 |
| −0.090 | 5.78×10¹⁷ | 2.2495 | 0.0222 | −0.0008 | 2.8702 | 0.0112 | 0.5734 |
| −0.070 | 1.24×10¹⁸ | 4.8178 | 0.0476 | −0.0017 | 6.1498 | 0.0238 | 1.2209 |
| −0.050 | 2.63×10¹⁸ | 10.1844 | 0.1009 | −0.0033 | 13.0127 | 0.0492 | 2.5495 |
| −0.030 | 5.44×10¹⁸ | 20.9902 | 0.2087 | −0.0063 | 26.8745 | 0.0968 | 5.1257 |
| −0.010 | 1.08×10¹⁹ | 41.3787 | 0.4146 | −0.0104 | 53.2095 | 0.1747 | 9.6354 |
| +0.010 | 2.02×10¹⁹ | 76.2610 | 0.7747 | −0.0147 | 98.9327 | 0.2762 | 16.3403 |
| +0.030 | 3.50×10¹⁹ | 129.0640 | 1.3414 | −0.0183 | 170.2230 | 0.3679 | 24.2943 |
| +0.050 | 5.59×10¹⁹ | 199.3070 | 2.1418 | −0.0220 | 270.3040 | 0.4080 | 31.4468 |
| +0.070 | 8.24×10¹⁹ | 282.0010 | 3.1621 | −0.0244 | 398.9640 | 0.3893 | 36.0782 |

Between those rows, the 1.0×10¹⁷ electrons per cm³ of a net doping of 10¹⁷ have this σ/τ, in the same unit:

```
    0.3896     0.0038    -0.0001
    0.0038     0.4969     0.0020
   -0.0001     0.0020     0.0997
```

Dividing by ne²/mₑ = 0.2818, also in that unit, gives 1/m in 1/mₑ:

```
    1.382     0.014     0.000
    0.014     1.763     0.007
    0.000     0.007     0.354
```

Its principal masses are 0.57 along [0 1 0], 0.72 along [1 0 0] and 2.8 along [−1 −1 2]. The conductivity mass of grains side by side is their harmonic mean, 0.857 mₑ. The Fermi level lies 0.136 eV from the edge, inside the gap, where one parabolic band of free electrons would hold 1.32×10¹⁷ per cm³. The density-of-states mass is therefore (1.00×10¹⁷/1.32×10¹⁷)^(2/3) = 0.830 mₑ.

With four different tenths of the k-points left out of the fit, though never the two at the edges, the conductivity mass is 0.8529, 0.8658, 0.8591 and 0.8634. Its largest change, 0.0085 mₑ, is taken as the error from the sampling. BoltzTraP2's four fits and sums, for both carriers, took 15 s on 4 CPUs (AMD EPYC).

Hotter carriers reach further from the edge, where a band is no longer a parabola and other valleys begin:

| Carriers | T (K) | Lightest | Middle | Heaviest | Conductivity mass | Density-of-states mass |
| --- | --- | --- | --- | --- | --- | --- |
| holes | 300 | 3.42 | 29.0 | over 30 | 8.49 | 6.23 |
| holes | 600 | 10.8 | over 30 | over 30 | 24.0 | 6.95 |
| holes | 900 | 22.9 | over 30 | over 30 | over 30 | 7.49 |
| electrons | 300 | 0.567 | 0.724 | 2.83 | 0.857 | 0.830 |
| electrons | 600 | 0.565 | 0.898 | 5.90 | 0.982 | 0.861 |
| electrons | 900 | 0.561 | 1.13 | 9.75 | 1.08 | 0.850 |

### The undoped crystal

A band holds carriers as N = 2(m kT/2πħ²)^(3/2) levels at its edge would, with m the density-of-states mass above. Heat then excites nᵢ = √(N_c N_v) exp(−E_g/2kT) of each kind. The gap is 4.434 + 2.826 = 7.260 eV, with the correction from the dielectric-dependent hybrid of r²SCAN, and is kept at its value for atoms at rest. Hybrids differ in how much exact exchange they mix in, and so in the gap. In the calculation of this polymorph's optics, HSE06 widens it by 5.178 − 4.412 = 0.766 eV. That would multiply nᵢ at 300 K by exp((2.826 − 0.766) eV/2kT), which is about 2.0×10¹⁷, and shows how uncertain nᵢ is.

| T (K) | N_c (per cm³) | N_v (per cm³) | E_g/2kT | nᵢ (per cm³) | Fermi level above the valence top (eV) |
| --- | --- | --- | --- | --- | --- |
| 300 | 1.90×10¹⁹ | 3.90×10²⁰ | 140.42 | 8.91×10⁻⁴² | 3.669 |
| 600 | 5.67×10¹⁹ | 1.30×10²¹ | 70.21 | 8.74×10⁻¹¹ | 3.711 |
| 900 | 1.02×10²⁰ | 2.67×10²¹ | 46.81 | 2.45 | 3.757 |

### The Hall effect

With one kind of carrier alone, a Hall measurement gives n/r in place of the carriers' density n. With one time between collisions, the factor r is 1 for a single parabolic band, and departs from it where bands are warped or where light and heavy carriers conduct together. The sums were taken on a mesh of 49×49×33. For each carrier, S is the sum of v²(−∂f/∂E) along an axis, in 1/mₑ, and A is that of the slopes times the band's curvature in the plane of two axes, in 1/mₑ². For a field along axis 3, r₃ = A₁₂/(S₁S₂), and likewise for the others. None is given where the carriers would have to move along an axis with a mass over 3, since they would hop. A time that changes with energy would raise r. The fit and these sums took 15 s on 16 CPUs (AMD EPYC).

For electrons, axes 1, 2 and 3 lie along [0 −1 0], [−1 0 0] and [−1 −1 2].

| T (K) | Per cm³ | S₁ | S₂ | S₃ | A₂₃ | A₁₃ | A₁₂ | r₁ | r₂ | r₃ |
| --- | --- | --- | --- | --- | --- | --- | --- | --- | --- | --- |
| 300 | 10¹⁷ | 1.764 | 1.382 | 0.3539 | 0.5273 | 0.6469 | 2.450 | 1.08 | 1.04 | 1.00 |
| 300 | 10¹⁹ | 1.748 | 1.360 | 0.3190 | 0.4703 | 0.5784 | 2.388 | 1.08 | 1.04 | 1.00 |
| 300 | 10²⁰ | 1.726 | 1.181 | 0.1329 | 0.1760 | 0.2495 | 2.050 | 1.12 | 1.09 | 1.01 |
| 600 | 10¹⁷ | 1.771 | 1.114 | 0.1696 | 0.2385 | 0.3161 | 1.982 | 1.26 | 1.05 | 1.00 |
| 600 | 10¹⁹ | 1.771 | 1.098 | 0.1592 | 0.2223 | 0.2976 | 1.955 | 1.27 | 1.06 | 1.00 |
| 600 | 10²⁰ | 1.795 | 0.9566 | 0.09269 | 0.1206 | 0.1823 | 1.733 | 1.36 | 1.10 | 1.01 |
| 900 | 10¹⁷ | 1.782 | 0.8879 | 0.1026 | 0.1387 | 0.1964 | 1.588 | 1.52 | 1.07 | 1.00 |
| 900 | 10¹⁹ | 1.783 | 0.8756 | 0.09813 | 0.1320 | 0.1885 | 1.567 | 1.54 | 1.08 | 1.00 |
| 900 | 10²⁰ | 1.793 | 0.7636 | 0.06643 | 0.08502 | 0.1322 | 1.377 | 1.68 | 1.11 | 1.01 |

### Limits

A mass's error bar is its largest change when a tenth of the k-points is left out of the fit. That covers the sampling alone, and not the functional or the model. Spin–orbit coupling is left out of S1112, though heavy elements make up much of a band edge in the run that relaxed the cell, so that side's mass is uncertain. No Boltzmann mobility is given for holes. The holes' conductivity mass is over 3 electron masses, so they would go only about an atomic spacing between collisions, and band transport doesn't describe them. No Boltzmann mobility is given for electrons. It would need the static permittivity and the elastic constants of this cell from DFT. Whether the crystal can be doped is a question for its defects.

## Thermoelectric transport in Rb3SrCaCdCl9 (S1112)

The bands are VASP's, in r²SCAN, with a Hubbard U where the polymorph has one.

The values are those of state S1112, which stands for the polymorph. The bands, and any rates of scattering, are those of the calculation of the carriers.

### From the bands alone

The Seebeck coefficient S is the mean entropy that a carrier takes with it, over its charge. It depends on how the time between collisions changes with energy, and not on its size, so with few carriers, all of one kind, the bands nearly settle it. Rigid bands are filled to each doping. Two simple models show how much it hangs on the scattering: one time for all carriers, and a rate in proportion to the density of states, as sound waves give. σ/τ is the conductivity for each second of that one time. A mean S is tr(σS)/tr σ, in which each direction counts by its conductivity, so off-diagonal terms can put it outside the three entries shown. The second model's rate can turn the sign of S, which is that model's doing and no prediction. Where heat excites about as many carriers as the doping gives, electrons and holes cancel in S, which then hangs on the gap and on the ratio of their times.

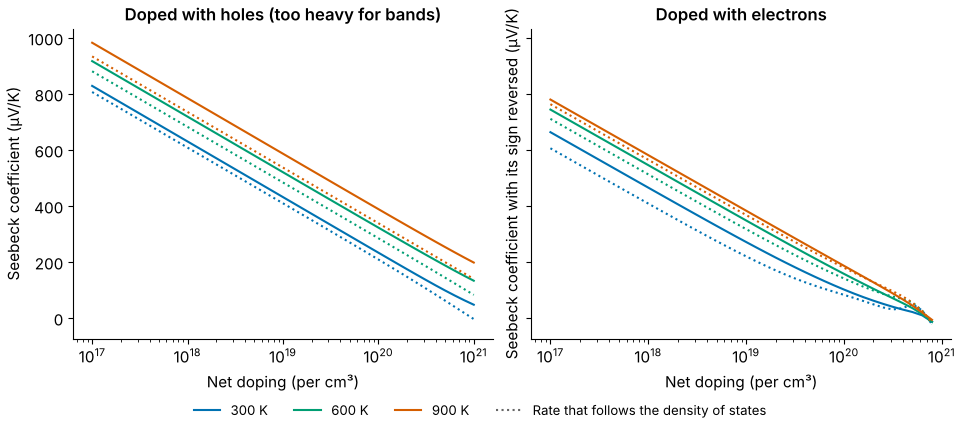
The Seebeck coefficient of Rb3SrCaCdCl9 (S1112) from its bands alone, for grains side by side. Solid lines give every carrier the same time between collisions, and dotted ones a rate of scattering in proportion to the density of states. Where the carriers are too heavy for bands, the values are only formal.

With holes, which are too heavy for band transport, so that these are formal values, BoltzTraP2's sums give the following, with S in μV/K:

| T (K) | Net doping per cm³ | Fermi level into the band (eV) | S xx | S yy | S zz | Mean S | Mean S in the second model | σ/τ (S/(m s)) |
| --- | --- | --- | --- | --- | --- | --- | --- | --- |
| 300 | 10¹⁷ | −0.214 | +926 | +820 | +822 | +828 | +807 | 3.32×10¹⁴ |
| 300 | 3×10¹⁷ | −0.185 | +832 | +725 | +728 | +734 | +712 | 9.96×10¹⁴ |
| 300 | 10¹⁸ | −0.154 | +728 | +621 | +624 | +630 | +608 | 3.32×10¹⁵ |
| 300 | 3×10¹⁸ | −0.126 | +634 | +527 | +529 | +535 | +513 | 9.93×10¹⁵ |
| 300 | 10¹⁹ | −0.094 | +530 | +423 | +426 | +432 | +410 | 3.29×10¹⁶ |
| 300 | 3×10¹⁹ | −0.065 | +436 | +328 | +332 | +337 | +314 | 9.71×10¹⁶ |
| 300 | 10²⁰ | −0.033 | +332 | +223 | +232 | +233 | +209 | 3.05×10¹⁷ |
| 300 | 3×10²⁰ | +0.001 | +237 | +126 | +150 | +140 | +110 | 7.74×10¹⁷ |
| 300 | 10²¹ | +0.046 | +120 | +22 | +97 | +48 | −4 | 1.50×10¹⁸ |
| 600 | 10¹⁷ | −0.490 | +991 | +898 | +940 | +917 | +881 | 1.17×10¹⁴ |
| 600 | 3×10¹⁷ | −0.433 | +896 | +803 | +846 | +822 | +786 | 3.52×10¹⁴ |
| 600 | 10¹⁸ | −0.371 | +793 | +700 | +742 | +719 | +682 | 1.17×10¹⁵ |
| 600 | 3×10¹⁸ | −0.314 | +698 | +605 | +648 | +624 | +588 | 3.52×10¹⁵ |
| 600 | 10¹⁹ | −0.252 | +594 | +501 | +544 | +520 | +484 | 1.17×10¹⁶ |
| 600 | 3×10¹⁹ | −0.195 | +500 | +407 | +450 | +426 | +389 | 3.48×10¹⁶ |
| 600 | 10²⁰ | −0.131 | +396 | +303 | +348 | +323 | +285 | 1.13×10¹⁷ |
| 600 | 3×10²⁰ | −0.072 | +302 | +209 | +257 | +230 | +189 | 3.12×10¹⁷ |
| 600 | 10²¹ | −0.003 | +202 | +107 | +165 | +133 | +83 | 8.02×10¹⁷ |
| 900 | 10¹⁷ | −0.791 | +1049 | +957 | +1001 | +983 | +934 | 6.16×10¹³ |
| 900 | 3×10¹⁷ | −0.705 | +955 | +863 | +907 | +888 | +839 | 1.85×10¹⁴ |
| 900 | 10¹⁸ | −0.612 | +851 | +759 | +803 | +785 | +735 | 6.16×10¹⁴ |
| 900 | 3×10¹⁸ | −0.527 | +757 | +665 | +709 | +690 | +641 | 1.85×10¹⁵ |
| 900 | 10¹⁹ | −0.433 | +653 | +561 | +605 | +586 | +537 | 6.14×10¹⁵ |
| 900 | 3×10¹⁹ | −0.348 | +559 | +467 | +510 | +492 | +442 | 1.84×10¹⁶ |
| 900 | 10²⁰ | −0.254 | +455 | +363 | +407 | +389 | +339 | 6.02×10¹⁶ |
| 900 | 3×10²⁰ | −0.167 | +362 | +269 | +314 | +296 | +244 | 1.73×10¹⁷ |
| 900 | 10²¹ | −0.068 | +262 | +169 | +215 | +198 | +140 | 5.02×10¹⁷ |

With four different tenths of the k-points left out of the fit, the mean S at 300 K and 10¹⁹ holes per cm³ is +431.0, +431.0, +430.0 and +432.0.

With electrons, BoltzTraP2's sums give the following, with S in μV/K:

| T (K) | Net doping per cm³ | Fermi level into the band (eV) | S xx | S yy | S zz | Mean S | Mean S in the second model | σ/τ (S/(m s)) |
| --- | --- | --- | --- | --- | --- | --- | --- | --- |
| 300 | 10¹⁷ | −0.136 | −663 | −676 | −602 | −663 | −606 | 3.29×10¹⁵ |
| 300 | 3×10¹⁷ | −0.107 | −568 | −582 | −507 | −569 | −511 | 9.86×10¹⁵ |
| 300 | 10¹⁸ | −0.076 | −465 | −478 | −403 | −465 | −409 | 3.28×10¹⁶ |
| 300 | 3×10¹⁸ | −0.046 | −371 | −385 | −309 | −372 | −316 | 9.80×10¹⁶ |
| 300 | 10¹⁹ | −0.012 | −270 | −285 | −206 | −271 | −220 | 3.22×10¹⁷ |
| 300 | 3×10¹⁹ | +0.024 | −181 | −199 | −113 | −185 | −144 | 9.31×10¹⁷ |
| 300 | 10²⁰ | +0.082 | −89 | −117 | −19 | −102 | −83 | 2.86×10¹⁸ |
| 300 | 3×10²⁰ | +0.186 | −8 | −58 | +28 | −42 | −31 | 7.58×10¹⁸ |
| 600 | 10¹⁷ | −0.328 | −723 | −765 | −659 | −744 | −711 | 2.87×10¹⁵ |
| 600 | 3×10¹⁷ | −0.271 | −628 | −671 | −565 | −649 | −616 | 8.61×10¹⁵ |
| 600 | 10¹⁸ | −0.208 | −524 | −567 | −461 | −546 | −513 | 2.87×10¹⁶ |
| 600 | 3×10¹⁸ | −0.151 | −430 | −473 | −366 | −451 | −419 | 8.59×10¹⁶ |
| 600 | 10¹⁹ | −0.087 | −326 | −370 | −262 | −348 | −317 | 2.84×10¹⁷ |
| 600 | 3×10¹⁹ | −0.024 | −231 | −277 | −167 | −256 | −229 | 8.40×10¹⁷ |
| 600 | 10²⁰ | +0.060 | −126 | −179 | −63 | −158 | −141 | 2.67×10¹⁸ |
| 600 | 3×10²⁰ | +0.180 | −23 | −93 | +24 | −74 | −78 | 7.13×10¹⁸ |
| 900 | 10¹⁷ | −0.537 | −747 | −801 | −694 | −780 | −763 | 2.60×10¹⁵ |
| 900 | 3×10¹⁷ | −0.452 | −652 | −706 | −599 | −685 | −668 | 7.81×10¹⁵ |
| 900 | 10¹⁸ | −0.359 | −548 | −603 | −496 | −581 | −565 | 2.60×10¹⁶ |
| 900 | 3×10¹⁸ | −0.273 | −454 | −508 | −401 | −487 | −470 | 7.80×10¹⁶ |
| 900 | 10¹⁹ | −0.177 | −349 | −404 | −297 | −383 | −368 | 2.59×10¹⁷ |
| 900 | 3×10¹⁹ | −0.087 | −254 | −310 | −202 | −289 | −276 | 7.68×10¹⁷ |
| 900 | 10²⁰ | +0.026 | −147 | −207 | −97 | −186 | −180 | 2.46×10¹⁸ |
| 900 | 3×10²⁰ | +0.170 | −43 | −108 | −13 | −92 | −99 | 6.60×10¹⁸ |

With four different tenths of the k-points left out of the fit, the mean S at 300 K and 10¹⁹ electrons per cm³ is −270.8, −273.1, −271.9 and −272.1.

### Limits

The error bar on a Seebeck coefficient from the bands alone is its largest change when a tenth of the k-points is left out of the fit. That covers the sampling alone, and not the functional or the model. Spin–orbit coupling is left out of S1112, though heavy elements make up much of a band edge in the run that relaxed the cell, so that side's mass is uncertain. No power factor is given for holes. The holes' conductivity mass is over 3 electron masses, so they would go only about an atomic spacing between collisions, and band transport doesn't describe them. No power factor is given for electrons. It would need the static permittivity and the elastic constants of this cell from DFT. The holes are so heavy that they may hop, and the Seebeck coefficient of a band then doesn't apply. The bands are taken as rigid, and as they are at 0 K. Whether the crystal can be doped so far, or survives these temperatures, isn't decided here.
